# Simulated properties of SiMo3H22, polymorph S4

The nominal charges in SiMo3H22 are Si +4, Mo +6 and H -1. A structure search gave the polymorphs and their orderings their names. “The learned potential” is the interatomic potential of that search. These logs supplement a report on the compound, whose other calculations supply the inputs that aren't derived here.

S4, an ordered state, as relaxed in r²SCAN+rVV10 with no U, in fractional coordinates:
P1; a 2.931, b 5.047, c 38.253, α 90.2, β 92.0, γ 90.0
Si 0.228 0.164 0.114
Si 0.128 0.158 0.893
Mo 0.178 0.193 0.004
Mo 0.151 0.516 0.943
Mo 0.706 0.023 0.064
Mo 0.651 0.020 0.943
Mo 0.206 0.520 0.064
Mo 0.678 0.687 0.004
H 0.693 0.354 0.035
H 0.640 0.688 0.919
H 0.664 0.352 0.972
H 0.717 0.694 0.088
H 0.129 0.479 0.894
H 0.192 0.861 0.035
H 0.228 0.485 0.113
H 0.164 0.859 0.973
H 0.997 0.847 0.661
H 0.425 0.836 0.411
H 0.963 0.360 0.546
H 0.853 0.339 0.465
H 0.355 0.848 0.492
H 0.870 0.758 0.672
H 0.567 0.742 0.421
H 0.476 0.774 0.506
H 0.961 0.268 0.451
H 0.092 0.261 0.536
H 0.146 0.331 0.382
H 0.594 0.763 0.587
H 0.975 0.634 0.756
H 0.742 0.809 0.329
H 0.360 0.344 0.631
H 0.931 0.684 0.260
H 0.163 0.296 0.304
H 0.438 0.337 0.711
H 0.679 0.627 0.829
H 0.634 0.727 0.342
H 0.235 0.274 0.616
H 0.696 0.613 0.178
H 0.140 0.735 0.763
H 0.335 0.179 0.215
H 0.505 0.162 0.799
H 0.787 0.777 0.250
H 0.628 0.176 0.782
H 0.253 0.204 0.291
H 0.589 0.233 0.704
H 0.815 0.718 0.168
H 0.720 0.858 0.576
H 0.473 0.266 0.227
H 0.550 0.686 0.843
H 0.005 0.227 0.373
H 0.110 0.133 0.855
H 0.245 0.140 0.153
Si has 2 H at 1.49–1.62 Å; Mo has 4 or 6 H at 1.89–2.08 Å; H–H contacts of 0.74–0.75 Å; Si–Mo contacts of 2.49 Å; Mo–Mo contacts of 2.83–2.90 Å.
By those neighbours, no two Si share an anion; the Mo polyhedra share corners and edges with one another and form sheets. All the bonds between cations and anions together form isolated groups and sheets.

A calculation below may use another cell or other axes, or relax the structure again.

## Charges and bonding of SiMo3H22 in polymorph S4

It is one ordered structure, in space group P1.

Bader's analysis divides space at the surfaces across which the electron density has no gradient, so that each nucleus has a basin. The basins were found in the density of all electrons, rebuilt from the projector-augmented waves, with the weights of Yu and Trinkle in critic2. The smooth valence density was then added up in them, since a grid can't resolve the cusps at the nuclei.

The cell has 52 atoms, and these vectors in Å, which fix the axes x, y and z and all fractional coordinates: a₁ = (2.9309, 0.0001, -0.0001); a₂ = (-0.0009, 5.0470, 0.0003); a₃ = (-1.3293, -0.1615, 38.2291). The density is that of r²SCAN+rVV10 in VASP at 600 eV, on an 11×7×1 mesh of k-points, and is tabulated on a grid of 48×80×576 points.

```
       N       E                     dE             d eps       ncg     rms          rms(c)
DAV:   1    -0.337407991326E+03   -0.33741E+03   -0.29528E+01 15032   0.337E+01    0.169E+01
DAV:   2    -0.346147981984E+03   -0.87400E+01   -0.10940E+02 15824   0.414E+01    0.249E+01
DAV:   3    -0.325678456682E+03    0.20470E+02   -0.55517E+01 14968   0.276E+01    0.490E+00
DAV:   4    -0.327018786152E+03   -0.13403E+01   -0.55025E+00 13304   0.755E+00    0.285E+00
DAV:   5    -0.327045409240E+03   -0.26623E-01   -0.62908E-01 14056   0.346E+00    0.225E+00
DAV:   6    -0.326998214805E+03    0.47194E-01   -0.21976E-01 14472   0.214E+00    0.159E+00
DAV:   7    -0.326993739610E+03    0.44752E-02   -0.22149E-01 15728   0.253E+00    0.121E+00
DAV:   8    -0.326971127988E+03    0.22612E-01   -0.18708E-01 14568   0.186E+00    0.500E-01
DAV:   9    -0.326972722603E+03   -0.15946E-02   -0.36259E-02 14472   0.107E+00    0.426E-01
DAV:  10    -0.326970317347E+03    0.24053E-02   -0.77278E-03 14640   0.562E-01    0.256E-01
DAV:  11    -0.326969230421E+03    0.10869E-02   -0.13588E-03 14440   0.204E-01    0.153E-01
DAV:  12    -0.326967722097E+03    0.15083E-02   -0.14992E-03 14096   0.222E-01    0.619E-02
DAV:  13    -0.326967020489E+03    0.70161E-03   -0.29369E-04 14016   0.112E-01    0.547E-02
DAV:  14    -0.326966352407E+03    0.66808E-03   -0.12836E-04 12536   0.103E-01    0.532E-02
DAV:  15    -0.326965623892E+03    0.72851E-03   -0.17259E-04 12840   0.122E-01    0.484E-02
DAV:  16    -0.326963865875E+03    0.17580E-02   -0.52950E-04 13488   0.206E-01    0.347E-02
DAV:  17    -0.326963064208E+03    0.80167E-03   -0.62304E-04 11920   0.138E-01    0.230E-02
DAV:  18    -0.326962571262E+03    0.49295E-03   -0.34676E-04 11520   0.121E-01    0.201E-02
DAV:  19    -0.326962191929E+03    0.37933E-03   -0.34680E-04  9552   0.963E-02    0.181E-02
DAV:  20    -0.326961912166E+03    0.27976E-03   -0.19100E-04  9456   0.729E-02    0.144E-02
DAV:  21    -0.326961566449E+03    0.34572E-03   -0.13313E-04 11496   0.901E-02    0.182E-02
DAV:  22    -0.326961494644E+03    0.71805E-04   -0.33276E-04  9000   0.484E-02    0.167E-02
DAV:  23    -0.326961300797E+03    0.19385E-03   -0.54471E-05 10080   0.603E-02    0.983E-03
DAV:  24    -0.326961101333E+03    0.19946E-03   -0.48586E-05 10016   0.940E-02    0.138E-02
DAV:  25    -0.326961108989E+03   -0.76559E-05   -0.23356E-04  8736   0.295E-02    0.108E-02
DAV:  26    -0.326961095242E+03    0.13747E-04   -0.17018E-05  9304   0.134E-02
   1 F= -.32696110E+03 E0= -.32694613E+03  d E =-.299290E-01
```

This is critic2's table, with the atoms in order of atomic number. Volumes are in bohr³, each of 0.14818 Å³. The last column has the valence electrons in each basin, and the columns cp, ncp and mult, which label the sites, aren't used. Nor are Pop and Lap, the sums of the whole density and its Laplacian, which the cusps spoil.

```
* Integrated atomic properties
# Integrable properties 1 to 4
# Id   cp   ncp   Name  Z   mult     Volume            Pop             Lap          electrons
  1    1    1      H    1   --   2.32414941E+01  1.48376661E+00 -2.62904402E-03  1.48381907E+00
  2    2    2      H    1   --   3.70297249E+01  1.41482506E+00 -1.32512074E-02  1.41485247E+00
  3    3    3      H    1   --   2.32350267E+01  1.48371800E+00 -5.37421068E-03  1.48372860E+00
  4    4    4      H    1   --   3.74037055E+01  1.41417181E+00 -7.36660254E-02  1.41420288E+00
  5    5    5      H    1   --   5.50607995E+01  1.58185744E+00 -8.72939322E-02  1.57929299E+00
  6    6    6      H    1   --   2.38475177E+01  1.48093854E+00 -2.53353192E-02  1.48096474E+00
  7    7    7      H    1   --   5.63598385E+01  1.58265344E+00  3.42133081E-01  1.57998792E+00
  8    8    8      H    1   --   2.38514738E+01  1.48099714E+00 -1.60002607E-03  1.48100282E+00
  9    9    9      H    1   --   8.06868899E+01  9.82316900E-01  1.59288308E-02  9.82071898E-01
  10   10   10     H    1   --   7.61685131E+01  9.90990425E-01  3.08491438E-02  9.91089248E-01
  11   11   11     H    1   --   7.89052550E+01  1.00792450E+00  2.21619853E-03  1.00780591E+00
  12   12   12     H    1   --   7.87691962E+01  9.98469977E-01 -4.96225302E-03  9.98231445E-01
  13   13   13     H    1   --   7.96632771E+01  1.01056648E+00  1.35388512E-03  1.01022745E+00
  14   14   14     H    1   --   8.63087941E+01  1.01734805E+00  3.16152680E-02  1.01742234E+00
  15   15   15     H    1   --   7.78893660E+01  1.00920181E+00  2.52853697E-02  1.00918746E+00
  16   16   16     H    1   --   7.92888477E+01  9.89584442E-01 -2.07574383E-03  9.89312751E-01
  17   17   17     H    1   --   7.82592549E+01  1.00138780E+00 -3.08426878E-02  1.00126552E+00
  18   18   18     H    1   --   7.82210302E+01  9.92121174E-01 -1.95051911E-03  9.91682222E-01
  19   19   19     H    1   --   7.59194865E+01  1.00050742E+00  1.45765280E-03  1.00057736E+00
  20   20   20     H    1   --   7.95907812E+01  9.92103106E-01  9.44247038E-03  9.92015762E-01
  21   21   21     H    1   --   7.75954260E+01  9.97460710E-01 -5.93913369E-03  9.97405759E-01
  22   22   22     H    1   --   7.62692073E+01  9.98693326E-01  1.48445954E-02  9.99157585E-01
  23   23   23     H    1   --   8.14890893E+01  1.00994166E+00 -1.12555011E-03  1.01004743E+00
  24   24   24     H    1   --   7.64242867E+01  1.00450813E+00  2.10027644E-02  1.00451092E+00
  25   25   25     H    1   --   7.59026770E+01  9.97742258E-01  1.42128241E-04  9.97791414E-01
  26   26   26     H    1   --   8.00086692E+01  1.00937430E+00 -9.86095301E-04  1.00936109E+00
  27   27   27     H    1   --   7.02072913E+01  9.91314041E-01  1.61396745E-02  9.91354670E-01
  28   28   28     H    1   --   7.80345742E+01  1.00187335E+00  2.09926652E-02  1.00194770E+00
  29   29   29     H    1   --   7.92608329E+01  9.90116535E-01 -6.53133000E-03  9.89755747E-01
  30   30   30     H    1   --   7.16984720E+01  1.00214887E+00  1.03807986E-02  1.00223640E+00
  31   31   31     H    1   --   8.15539199E+01  1.00285216E+00 -1.15436465E-02  1.00288523E+00
  32   32   32     H    1   --   7.52031791E+01  1.00819266E+00 -1.04814129E-01  1.00817150E+00
  33   33   33     H    1   --   6.97556928E+01  1.00899177E+00  1.23502528E-01  1.00904778E+00
  34   34   34     H    1   --   7.63171613E+01  9.95757771E-01  1.53559180E-01  9.95709074E-01
  35   35   35     H    1   --   7.59580588E+01  9.93382850E-01  1.10658740E-02  9.93371436E-01
  36   36   36     H    1   --   7.57463557E+01  1.00212749E+00 -1.96633214E-01  1.00239669E+00
  37   37   37     H    1   --   8.49210122E+01  9.90744121E-01 -5.94390400E-02  9.90638561E-01
  38   38   38     H    1   --   6.68233961E+01  1.00247900E+00  1.12825534E-01  1.00250103E+00
  39   39   39     H    1   --   7.90492875E+01  1.00794999E+00  1.27154957E-02  1.00763213E+00
  40   40   40     H    1   --   7.19603688E+01  9.92956698E-01  9.65170638E-04  9.92911802E-01
  41   41   41     H    1   --   6.13668795E+01  1.01319702E+00 -4.08752524E-02  1.01324544E+00
  42   42   42     H    1   --   7.59779289E+01  9.98968468E-01 -5.44722243E-02  9.99316795E-01
  43   43   43     H    1   --   8.71680757E+01  1.62496429E+00 -1.43528521E-01  1.62034405E+00
  44   44   44     H    1   --   8.89788487E+01  1.62743817E+00  4.71085480E-02  1.62267377E+00
  45   45   45     Si   14  --   9.18715053E+01  1.29358909E+01 -2.69041770E-01  3.02221640E+00
  46   46   46     Si   14  --   9.17372337E+01  1.27838678E+01 -1.16989560E-02  3.02472087E+00
  47   47   47     Mo   42  --   9.24257916E+01  3.99725678E+01  1.24765565E-01  1.35198799E+01
  48   48   48     Mo   42  --   9.23666224E+01  3.99580217E+01  1.07821691E-01  1.32888020E+01
  49   49   49     Mo   42  --   9.74525677E+01  5.15901976E+01  1.27495000E-02  1.35656950E+01
  50   50   50     Mo   42  --   9.74885128E+01  4.02763119E+01 -2.20079463E-02  1.35650376E+01
  51   51   51     Mo   42  --   9.24196984E+01  4.02655480E+01 -1.18560414E-01  1.32886703E+01
  52   52   52     Mo   42  --   9.30809242E+01  4.06270474E+01  4.53145787E-02  1.35518233E+01
------------------------------------------------------------------------------------------------
  Sum                            3.81621382E+03  3.27598079E+02 -5.44214673E-12  1.36000000E+02
```

critic2 took 7.0 s, reading the grids included, with 16 threads (AMD EPYC).

The basins hold 136.000 of the cell's 136 valence electrons, and fill 565.50 of its 565.50 Å³. An atom's charge is the valence count that the calculation gives it, less the electrons N in its basin. Its radius is that of a sphere of the basin's volume.

| Site | Atoms | Fractional position | Valence | N | Charge (e) | Volume (Å³) | Radius (Å) |
| --- | --- | --- | --- | --- | --- | --- | --- |
| Si1 | 1 | 0.228 0.164 0.114 | 4 | 3.022 | +0.978 | 13.61 | 1.48 |
| Si2 | 1 | 0.128 0.158 0.893 | 4 | 3.025 | +0.975 | 13.59 | 1.48 |
| Mo1 | 1 | 0.178 0.193 0.004 | 14 | 13.520 | +0.480 | 13.70 | 1.48 |
| Mo2 | 1 | 0.151 0.516 0.943 | 14 | 13.289 | +0.711 | 13.69 | 1.48 |
| Mo3 | 1 | 0.706 0.023 0.064 | 14 | 13.566 | +0.434 | 14.44 | 1.51 |
| Mo4 | 1 | 0.651 0.020 0.943 | 14 | 13.565 | +0.435 | 14.45 | 1.51 |
| Mo5 | 1 | 0.206 0.520 0.064 | 14 | 13.289 | +0.711 | 13.70 | 1.48 |
| Mo6 | 1 | 0.678 0.687 0.004 | 14 | 13.552 | +0.448 | 13.79 | 1.49 |
| H1 | 1 | 0.693 0.354 0.035 | 1 | 1.484 | -0.484 | 3.44 | 0.94 |
| H2 | 1 | 0.640 0.688 0.919 | 1 | 1.415 | -0.415 | 5.49 | 1.09 |
| H3 | 1 | 0.664 0.352 0.972 | 1 | 1.484 | -0.484 | 3.44 | 0.94 |
| H4 | 1 | 0.717 0.694 0.088 | 1 | 1.414 | -0.414 | 5.54 | 1.10 |
| H5 | 1 | 0.129 0.479 0.894 | 1 | 1.579 | -0.579 | 8.16 | 1.25 |
| H6 | 1 | 0.192 0.861 0.035 | 1 | 1.481 | -0.481 | 3.53 | 0.94 |
| H7 | 1 | 0.228 0.485 0.113 | 1 | 1.580 | -0.580 | 8.35 | 1.26 |
| H8 | 1 | 0.164 0.859 0.973 | 1 | 1.481 | -0.481 | 3.53 | 0.94 |
| H9 | 1 | 0.997 0.847 0.661 | 1 | 0.982 | +0.018 | 11.96 | 1.42 |
| H10 | 1 | 0.425 0.836 0.411 | 1 | 0.991 | +0.009 | 11.29 | 1.39 |
| H11 | 1 | 0.963 0.360 0.546 | 1 | 1.008 | -0.008 | 11.69 | 1.41 |
| H12 | 1 | 0.853 0.339 0.465 | 1 | 0.998 | +0.002 | 11.67 | 1.41 |
| H13 | 1 | 0.355 0.848 0.492 | 1 | 1.010 | -0.010 | 11.80 | 1.41 |
| H14 | 1 | 0.870 0.758 0.672 | 1 | 1.017 | -0.017 | 12.79 | 1.45 |
| H15 | 1 | 0.567 0.742 0.421 | 1 | 1.009 | -0.009 | 11.54 | 1.40 |
| H16 | 1 | 0.476 0.774 0.506 | 1 | 0.989 | +0.011 | 11.75 | 1.41 |
| H17 | 1 | 0.961 0.268 0.451 | 1 | 1.001 | -0.001 | 11.60 | 1.40 |
| H18 | 1 | 0.092 0.261 0.536 | 1 | 0.992 | +0.008 | 11.59 | 1.40 |
| H19 | 1 | 0.146 0.331 0.382 | 1 | 1.001 | -0.001 | 11.25 | 1.39 |
| H20 | 1 | 0.594 0.763 0.587 | 1 | 0.992 | +0.008 | 11.79 | 1.41 |
| H21 | 1 | 0.975 0.634 0.756 | 1 | 0.997 | +0.003 | 11.50 | 1.40 |
| H22 | 1 | 0.742 0.809 0.329 | 1 | 0.999 | +0.001 | 11.30 | 1.39 |
| H23 | 1 | 0.360 0.344 0.631 | 1 | 1.010 | -0.010 | 12.08 | 1.42 |
| H24 | 1 | 0.931 0.684 0.260 | 1 | 1.004 | -0.004 | 11.32 | 1.39 |
| H25 | 1 | 0.163 0.296 0.304 | 1 | 0.998 | +0.002 | 11.25 | 1.39 |
| H26 | 1 | 0.438 0.337 0.711 | 1 | 1.009 | -0.009 | 11.86 | 1.41 |
| H27 | 1 | 0.679 0.627 0.829 | 1 | 0.991 | +0.009 | 10.40 | 1.35 |
| H28 | 1 | 0.634 0.727 0.342 | 1 | 1.002 | -0.002 | 11.56 | 1.40 |
| H29 | 1 | 0.235 0.274 0.616 | 1 | 0.990 | +0.010 | 11.75 | 1.41 |
| H30 | 1 | 0.696 0.613 0.178 | 1 | 1.002 | -0.002 | 10.62 | 1.36 |
| H31 | 1 | 0.140 0.735 0.763 | 1 | 1.003 | -0.003 | 12.09 | 1.42 |
| H32 | 1 | 0.335 0.179 0.215 | 1 | 1.008 | -0.008 | 11.14 | 1.39 |
| H33 | 1 | 0.505 0.162 0.799 | 1 | 1.009 | -0.009 | 10.34 | 1.35 |
| H34 | 1 | 0.787 0.777 0.250 | 1 | 0.996 | +0.004 | 11.31 | 1.39 |
| H35 | 1 | 0.628 0.176 0.782 | 1 | 0.993 | +0.007 | 11.26 | 1.39 |
| H36 | 1 | 0.253 0.204 0.291 | 1 | 1.002 | -0.002 | 11.22 | 1.39 |
| H37 | 1 | 0.589 0.233 0.704 | 1 | 0.991 | +0.009 | 12.58 | 1.44 |
| H38 | 1 | 0.815 0.718 0.168 | 1 | 1.002 | -0.002 | 9.90 | 1.33 |
| H39 | 1 | 0.720 0.858 0.576 | 1 | 1.008 | -0.008 | 11.71 | 1.41 |
| H40 | 1 | 0.473 0.266 0.227 | 1 | 0.993 | +0.007 | 10.66 | 1.37 |
| H41 | 1 | 0.550 0.686 0.843 | 1 | 1.013 | -0.013 | 9.09 | 1.29 |
| H42 | 1 | 0.005 0.227 0.373 | 1 | 0.999 | +0.001 | 11.26 | 1.39 |
| H43 | 1 | 0.110 0.133 0.855 | 1 | 1.620 | -0.620 | 12.92 | 1.46 |
| H44 | 1 | 0.245 0.140 0.153 | 1 | 1.623 | -0.623 | 13.19 | 1.47 |

For an error bar the charges were found again in r²SCAN with lighter settings: 500 eV, an 8×5×1 mesh, a grid of 36×60×480 points and no rVV10.

```
* Integrated atomic properties
# Integrable properties 1 to 4
# Id   cp   ncp   Name  Z   mult     Volume            Pop             Lap          electrons
  1    1    1      H    1   --   2.30990317E+01  1.47741232E+00 -1.36055443E-02  1.47742451E+00
  2    2    2      H    1   --   3.67224341E+01  1.41141218E+00 -6.53229461E-02  1.41142994E+00
  3    3    3      H    1   --   2.30892406E+01  1.47717266E+00 -1.30370668E-02  1.47719829E+00
  4    4    4      H    1   --   3.70579383E+01  1.41073259E+00 -3.61441996E-02  1.41075953E+00
  5    5    5      H    1   --   5.51240997E+01  1.58061233E+00 -4.52912171E-01  1.57815031E+00
  6    6    6      H    1   --   2.37368357E+01  1.47595997E+00 -2.39584100E-02  1.47602037E+00
  7    7    7      H    1   --   5.62479791E+01  1.57744655E+00 -1.64785040E-01  1.57499004E+00
  8    8    8      H    1   --   2.37402235E+01  1.47601337E+00 -8.70165294E-04  1.47604443E+00
  9    9    9      H    1   --   7.98963338E+01  9.69100523E-01 -1.34061667E-03  9.68907651E-01
  10   10   10     H    1   --   7.53842569E+01  9.83222572E-01 -1.16600133E-04  9.83032321E-01
  11   11   11     H    1   --   7.88651695E+01  1.01206934E+00  1.60666281E-03  1.01183536E+00
  12   12   12     H    1   --   7.78562711E+01  9.79938250E-01 -2.53734435E-03  9.79466860E-01
  13   13   13     H    1   --   7.97171173E+01  1.01077859E+00 -1.62122058E-03  1.01037555E+00
  14   14   14     H    1   --   8.72082153E+01  1.03087272E+00 -3.20585098E-03  1.03103742E+00
  15   15   15     H    1   --   7.84486314E+01  1.01662839E+00  4.40219177E-03  1.01658254E+00
  16   16   16     H    1   --   7.93350943E+01  9.89439781E-01  1.61599564E-03  9.88962585E-01
  17   17   17     H    1   --   7.94676380E+01  1.02023780E+00 -2.92291442E-03  1.01999717E+00
  18   18   18     H    1   --   7.80658330E+01  9.87731440E-01  3.90901081E-04  9.87356021E-01
  19   19   19     H    1   --   7.68811091E+01  1.01867328E+00  5.24524074E-03  1.01889916E+00
  20   20   20     H    1   --   7.94658857E+01  9.86972982E-01  6.10228576E-03  9.86766388E-01
  21   21   21     H    1   --   7.90179378E+01  1.01311202E+00 -5.15862578E-03  1.01311396E+00
  22   22   22     H    1   --   7.78403755E+01  1.02466618E+00 -7.20320788E-03  1.02520210E+00
  23   23   23     H    1   --   8.14275668E+01  1.00646778E+00  6.55263759E-04  1.00648048E+00
  24   24   24     H    1   --   7.49219420E+01  9.80924936E-01  1.14420728E-02  9.80889456E-01
  25   25   25     H    1   --   7.67546107E+01  1.00933937E+00 -5.48255185E-03  1.00966302E+00
  26   26   26     H    1   --   8.03927910E+01  1.01007169E+00  7.45026894E-03  1.01009290E+00
  27   27   27     H    1   --   7.14680735E+01  1.00412917E+00  1.89364756E-02  1.00427532E+00
  28   28   28     H    1   --   7.63071773E+01  9.75518448E-01 -4.71365609E-03  9.75723364E-01
  29   29   29     H    1   --   7.95495383E+01  9.93800532E-01 -7.42674298E-04  9.93734675E-01
  30   30   30     H    1   --   7.36214234E+01  1.02458156E+00 -4.46762179E-03  1.02467297E+00
  31   31   31     H    1   --   8.00022639E+01  9.87101216E-01 -1.19887378E-02  9.86996115E-01
  32   32   32     H    1   --   7.53482450E+01  1.00716419E+00  1.43169033E-03  1.00705483E+00
  33   33   33     H    1   --   6.97043729E+01  1.00553371E+00  4.05917228E-03  1.00560912E+00
  34   34   34     H    1   --   7.77031476E+01  1.01910779E+00  1.17482652E-02  1.01927487E+00
  35   35   35     H    1   --   7.61583591E+01  9.97036914E-01 -8.65086985E-03  9.97092880E-01
  36   36   36     H    1   --   7.51447350E+01  9.90903832E-01 -9.51454123E-03  9.91161806E-01
  37   37   37     H    1   --   8.43174927E+01  9.89726872E-01 -1.19070655E-03  9.89637179E-01
  38   38   38     H    1   --   6.49160567E+01  9.79752449E-01  1.08573528E-02  9.79551513E-01
  39   39   39     H    1   --   7.90407299E+01  1.01290525E+00 -2.23255290E-03  1.01281121E+00
  40   40   40     H    1   --   7.19771193E+01  9.94343579E-01  2.70532228E-03  9.94214529E-01
  41   41   41     H    1   --   6.01329221E+01  9.99999699E-01 -9.94341863E-03  9.99975956E-01
  42   42   42     H    1   --   7.50810558E+01  9.81058917E-01  3.60521596E-03  9.81140755E-01
  43   43   43     H    1   --   8.78601113E+01  1.62508250E+00 -2.28123952E-01  1.62062372E+00
  44   44   44     H    1   --   8.95570409E+01  1.62380327E+00 -5.47465587E-02  1.61944883E+00
  45   45   45     Si   14  --   9.22966818E+01  1.29260680E+01  4.80000061E-01  3.04084483E+00
  46   46   46     Si   14  --   9.19518820E+01  1.25385894E+01  1.77377814E-01  3.03566970E+00
  47   47   47     Mo   42  --   9.24643999E+01  3.94490588E+01 -1.80128489E-01  1.35200640E+01
  48   48   48     Mo   42  --   9.21501156E+01  3.97595026E+01  5.47950034E-01  1.32900863E+01
  49   49   49     Mo   42  --   9.71110406E+01  3.96988299E+01 -6.57969332E-02  1.35657128E+01
  50   50   50     Mo   42  --   9.71611326E+01  3.97187164E+01  4.51275018E-03  1.35651502E+01
  51   51   51     Mo   42  --   9.21949557E+01  3.95533702E+01 -8.53056038E-02  1.32896494E+01
  52   52   52     Mo   42  --   9.32291844E+01  3.98323808E+01  1.65675756E-01  1.35591455E+01
------------------------------------------------------------------------------------------------
  Sum                            3.81621382E+03  3.12625076E+02  2.15438778E-13  1.36000001E+02
```

critic2 took 3.9 s, reading the grids included, with 16 threads (AMD EPYC).

The error bar is the size of the change in each element's mean. It covers the settings, but neither the functional nor the choice of how to divide space.

| Element | First run (e) | Lighter settings (e) | ± |
| --- | --- | --- | --- |
| Si | +0.977 | +0.962 | 0.015 |
| Mo | +0.537 | +0.535 | 0.002 |
| H | -0.118 | -0.117 | 0.001 |

Hirshfeld's rule divides space otherwise. It shares the density at each point among the atoms in proportion to their free, neutral densities, and usually gives smaller charges. Here it was applied to the smooth valence density of the first run.

```
* Integrated atomic properties
# Integrable properties 1 to 4
# Id   cp   ncp   Name  Z   mult     Volume            Pop             Lap          electrons
  1    1    1      H    1   --   1.66490645E+01  1.13394246E+00  5.46318785E-01  1.12837628E+00
  2    2    2      H    1   --   2.63477067E+01  1.10739769E+00  3.06592554E-01  1.10286834E+00
  3    3    3      H    1   --   1.66458430E+01  1.13399527E+00  5.46635278E-01  1.12839593E+00
  4    4    4      H    1   --   2.66062611E+01  1.10704827E+00  3.06126501E-01  1.10252155E+00
  5    5    5      H    1   --   3.47425192E+01  1.06532229E+00  1.13124449E-01  1.05366330E+00
  6    6    6      H    1   --   1.70133279E+01  1.13035056E+00  5.26561268E-01  1.12502666E+00
  7    7    7      H    1   --   3.55721612E+01  1.06473790E+00  1.12944545E-01  1.05303477E+00
  8    8    8      H    1   --   1.70152913E+01  1.13037158E+00  5.26525699E-01  1.12503503E+00
  9    9    9      H    1   --   8.25965222E+01  9.99056435E-01  3.05224945E-03  9.98922134E-01
  10   10   10     H    1   --   7.65867773E+01  1.00049033E+00 -1.37931958E-03  1.00060333E+00
  11   11   11     H    1   --   7.82475784E+01  1.00016925E+00 -1.92739261E-03  9.99975169E-01
  12   12   12     H    1   --   7.91863766E+01  9.99785457E-01  7.29478542E-04  9.99554931E-01
  13   13   13     H    1   --   7.94873614E+01  9.99707340E-01  3.12731015E-03  9.99333487E-01
  14   14   14     H    1   --   8.45062319E+01  1.00056752E+00 -3.39015094E-03  1.00054033E+00
  15   15   15     H    1   --   7.73307035E+01  9.99773641E-01  1.20987750E-03  9.99723157E-01
  16   16   16     H    1   --   7.95886530E+01  1.00113422E+00 -7.35123498E-04  1.00089584E+00
  17   17   17     H    1   --   7.81496412E+01  1.00051871E+00  5.94600540E-04  1.00037792E+00
  18   18   18     H    1   --   7.87243616E+01  9.99391275E-01  1.84623687E-04  9.99027226E-01
  19   19   19     H    1   --   7.57499357E+01  9.99609142E-01 -3.60266148E-03  9.99713457E-01
  20   20   20     H    1   --   7.99604558E+01  9.99352977E-01  1.50416737E-03  9.99252094E-01
  21   21   21     H    1   --   7.82659824E+01  1.00198698E+00 -4.87596448E-03  1.00197461E+00
  22   22   22     H    1   --   7.67704502E+01  9.99959621E-01  4.11533136E-03  1.00035108E+00
  23   23   23     H    1   --   8.09372299E+01  1.00004786E+00  1.60955685E-03  1.00004500E+00
  24   24   24     H    1   --   7.60668620E+01  1.00037912E+00  6.79471579E-04  1.00037927E+00
  25   25   25     H    1   --   7.63082797E+01  9.99783224E-01  1.29561422E-03  9.99888399E-01
  26   26   26     H    1   --   8.02426931E+01  1.00080664E+00 -5.09054376E-03  1.00075891E+00
  27   27   27     H    1   --   6.95562045E+01  9.98208115E-01 -7.01162715E-04  9.98219973E-01
  28   28   28     H    1   --   7.72998830E+01  1.00143427E+00 -6.09883282E-04  1.00156710E+00
  29   29   29     H    1   --   8.00591947E+01  1.00056718E+00  5.44913575E-04  1.00031874E+00
  30   30   30     H    1   --   7.10695591E+01  9.99831578E-01 -1.70304178E-03  9.99828695E-01
  31   31   31     H    1   --   7.99525934E+01  9.98830690E-01  5.91883699E-03  9.98827690E-01
  32   32   32     H    1   --   7.42865371E+01  1.00138694E+00 -5.53594483E-03  1.00133884E+00
  33   33   33     H    1   --   7.08756850E+01  1.00276441E+00  2.32122328E-03  1.00276056E+00
  34   34   34     H    1   --   7.66695798E+01  1.00070332E+00  1.24091234E-03  1.00069446E+00
  35   35   35     H    1   --   7.58617447E+01  1.00111660E+00 -3.56265417E-03  1.00114519E+00
  36   36   36     H    1   --   7.55957595E+01  1.00040235E+00 -2.08578583E-04  1.00063053E+00
  37   37   37     H    1   --   8.43235947E+01  9.98248319E-01  1.41503317E-03  9.98187956E-01
  38   38   38     H    1   --   6.65662157E+01  1.00576615E+00 -1.05378115E-02  1.00569609E+00
  39   39   39     H    1   --   7.86565020E+01  1.00063328E+00 -1.86194442E-03  1.00033075E+00
  40   40   40     H    1   --   7.30780734E+01  9.98802814E-01 -2.40989284E-03  9.98792203E-01
  41   41   41     H    1   --   6.16763226E+01  1.00652960E+00 -1.41390175E-02  1.00642772E+00
  42   42   42     H    1   --   7.60934457E+01  9.98398527E-01 -1.37468888E-03  9.98689652E-01
  43   43   43     H    1   --   5.37298692E+01  1.05352992E+00  2.40986942E-02  1.03811836E+00
  44   44   44     H    1   --   5.48441126E+01  1.05523775E+00  2.12362299E-02  1.03970506E+00
  45   45   45     Si   14  --   1.36748416E+02  1.38557590E+01  4.04269997E-01  3.98291254E+00
  46   46   46     Si   14  --   1.35383005E+02  1.37003925E+01  4.02332544E-01  3.98205881E+00
  47   47   47     Mo   42  --   9.94689817E+01  4.03318788E+01 -5.02807976E-01  1.38840203E+01
  48   48   48     Mo   42  --   1.09312191E+02  4.04686560E+01 -6.84282142E-01  1.38000329E+01
  49   49   49     Mo   42  --   1.08260033E+02  5.19085841E+01 -7.20468101E-01  1.38733712E+01
  50   50   50     Mo   42  --   1.08157547E+02  4.05951439E+01 -7.17566970E-01  1.38732272E+01
  51   51   51     Mo   42  --   1.09602177E+02  4.07756873E+01 -6.80095370E-01  1.37993700E+01
  52   52   52     Mo   42  --   9.97883216E+01  4.09638999E+01 -4.97443409E-01  1.38934893E+01
------------------------------------------------------------------------------------------------
  Sum                            3.81621382E+03  3.27598079E+02 -8.32693914E-11  1.36000000E+02
```

critic2 took 14.9 s, reading the grids included, with 16 threads (AMD EPYC).

| Element | Valence | Mean N | Hirshfeld charge (e) | Bader charge (e) |
| --- | --- | --- | --- | --- |
| Si | 4 | 3.982 | +0.018 | +0.977 |
| Mo | 14 | 13.854 | +0.146 | +0.537 |
| H | 1 | 1.021 | -0.021 | -0.118 |

The nominal charges are oxidation states that were assumed with the composition, and not calculated, so they need not be this structure's. Against them the mean Bader charges are Si +0.98 for +4 (24%), Mo +0.54 for +6 (9%) and H -0.12 for -1 (12%).

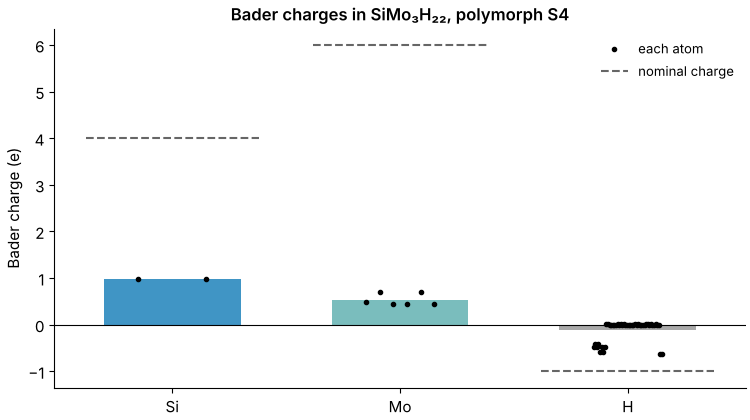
The Bader charge of each atom (dots) and each element's mean (bars), with the assumed nominal charges (dashed).

Neighbours are pairs with no third atom in the sphere that they span, and within 1.2 times either atom's nearest distance, with each distance scaled by the two covalent radii. A contact with under a fifth of the density of the densest one between the same elements is left out, as is one whose line dips twice. Along each pair's straight line the density of all electrons was interpolated, and its least value found. That lies close to the bond critical point of an unbent bond. It is low where closed shells touch, and higher where electrons are shared. Its place divides the distance into two radii.

| Pair | Distance (Å) | In the cell | Least density (e/Å³) | First radius (Å) | Second radius (Å) |
| --- | --- | --- | --- | --- | --- |
| H12–H17 | 0.743 | 1 | 1.851 | 0.37 | 0.37 |
| H13–H16 | 0.743 | 1 | 1.850 | 0.37 | 0.37 |
| H14–H9 | 0.743 | 1 | 1.849 | 0.37 | 0.37 |
| H20–H39 | 0.743 | 1 | 1.849 | 0.37 | 0.37 |
| H22–H28 | 0.743 | 1 | 1.849 | 0.37 | 0.37 |
| H23–H29 | 0.743 | 1 | 1.850 | 0.37 | 0.37 |
| H25–H36 | 0.743 | 1 | 1.849 | 0.37 | 0.37 |
| H10–H15 | 0.744 | 1 | 1.849 | 0.37 | 0.37 |
| H11–H18 | 0.744 | 1 | 1.849 | 0.37 | 0.37 |
| H19–H42 | 0.744 | 1 | 1.848 | 0.37 | 0.37 |
| H21–H31 | 0.744 | 1 | 1.848 | 0.37 | 0.37 |
| H24–H34 | 0.744 | 1 | 1.849 | 0.37 | 0.37 |
| H26–H37 | 0.744 | 1 | 1.849 | 0.37 | 0.37 |
| H32–H40 | 0.744 | 1 | 1.844 | 0.37 | 0.37 |
| H33–H35 | 0.744 | 1 | 1.846 | 0.37 | 0.37 |
| H27–H41 | 0.745 | 1 | 1.837 | 0.37 | 0.37 |
| H30–H38 | 0.745 | 1 | 1.837 | 0.37 | 0.37 |
| Si1–H44 | 1.488 | 1 | 0.847 | 0.74 | 0.74 |
| Si2–H43 | 1.488 | 1 | 0.848 | 0.74 | 0.74 |
| Si1–H7 | 1.621 | 1 | 0.616 | 0.78 | 0.84 |
| Si2–H5 | 1.621 | 1 | 0.615 | 0.78 | 0.84 |
| Si1–Mo3 | 2.491 | 2 | 0.467 | 1.20 | 1.30 |
| Si2–Mo4 | 2.493 | 2 | 0.466 | 1.20 | 1.30 |
| Mo2–H5 | 1.891 | 1 | 0.520 | 1.19 | 0.70 |
| Mo3–H4 | 1.893 | 1 | 0.485 | 1.17 | 0.72 |
| Mo4–H2 | 1.893 | 1 | 0.485 | 1.17 | 0.72 |
| Mo5–H7 | 1.893 | 1 | 0.518 | 1.19 | 0.70 |
| Mo2–H2 | 1.933 | 2 | 0.460 | 1.20 | 0.73 |
| Mo5–H4 | 1.934 | 2 | 0.460 | 1.20 | 0.73 |
| Mo3–H1 | 2.010 | 1 | 0.391 | 1.23 | 0.78 |
| Mo4–H3 | 2.010 | 1 | 0.391 | 1.23 | 0.78 |
| Mo5–H1 | 2.010 | 1 | 0.397 | 1.23 | 0.78 |
| Mo2–H3 | 2.011 | 2 | 0.397 | 1.23 | 0.78 |
| Mo5–H1 | 2.011 | 1 | 0.397 | 1.23 | 0.78 |
| Mo3–H6 | 2.026 | 2 | 0.391 | 1.26 | 0.77 |
| Mo4–H8 | 2.026 | 2 | 0.391 | 1.26 | 0.77 |
| Mo1–H8 | 2.055 | 1 | 0.376 | 1.27 | 0.78 |
| Mo1–H6 | 2.057 | 1 | 0.376 | 1.28 | 0.78 |
| Mo2–H8 | 2.058 | 1 | 0.373 | 1.26 | 0.80 |
| Mo5–H6 | 2.058 | 1 | 0.374 | 1.26 | 0.80 |
| Mo1–H3 | 2.067 | 2 | 0.370 | 1.28 | 0.79 |
| Mo1–H1 | 2.068 | 2 | 0.370 | 1.28 | 0.79 |
| Mo6–H1 | 2.074 | 1 | 0.368 | 1.29 | 0.79 |
| Mo6–H3 | 2.074 | 1 | 0.368 | 1.29 | 0.79 |
| Mo6–H6 | 2.080 | 2 | 0.366 | 1.29 | 0.79 |
| Mo6–H8 | 2.080 | 2 | 0.366 | 1.29 | 0.79 |
| Mo1–Mo2 | 2.833 | 1 | 0.354 | 1.39 | 1.44 |
| Mo1–Mo5 | 2.834 | 1 | 0.353 | 1.39 | 1.45 |
| Mo2–Mo6 | 2.863 | 2 | 0.334 | 1.43 | 1.43 |
| Mo5–Mo6 | 2.864 | 2 | 0.334 | 1.43 | 1.43 |
| Mo3–Mo6 | 2.874 | 1 | 0.317 | 1.44 | 1.44 |
| Mo4–Mo6 | 2.875 | 1 | 0.317 | 1.44 | 1.44 |
| Mo1–Mo3 | 2.880 | 2 | 0.318 | 1.44 | 1.44 |
| Mo1–Mo4 | 2.881 | 2 | 0.318 | 1.44 | 1.44 |
| Mo1–Mo6 | 2.892 | 2 | 0.306 | 1.45 | 1.45 |
| Mo6–Mo6 | 2.931 | 1 | 0.284 | 1.47 | 1.47 |

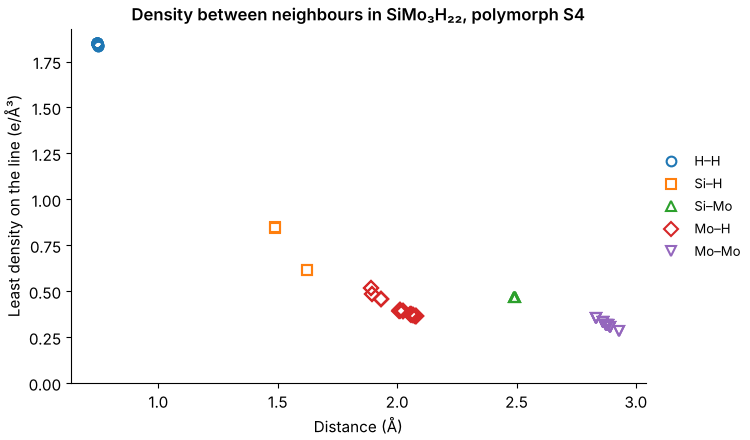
The least electron density on the straight line between each pair of neighbours, against their distance.

This is the density in e/Å³ along the densest contact of each pair of elements, against the share of the way from the first atom to the second.

| Share | H–H, 0.74 Å | Si–H, 1.49 Å | Si–Mo, 2.49 Å | Mo–H, 1.89 Å | Mo–Mo, 2.83 Å |
| --- | --- | --- | --- | --- | --- |
| 0.15 | 2.39 | 43.7 | 8.2 | 49.9 | 9.54 |
| 0.20 | 2.23 | 19.8 | 2.04 | 13.5 | 5.31 |
| 0.25 | 2.1 | 8.43 | 0.804 | 7.72 | 2.69 |
| 0.30 | 2 | 3.63 | 0.585 | 5.34 | 1.3 |
| 0.35 | 1.93 | 1.77 | 0.531 | 3.43 | 0.69 |
| 0.40 | 1.88 | 1.1 | 0.496 | 2.1 | 0.453 |
| 0.45 | 1.86 | 0.886 | 0.471 | 1.29 | 0.37 |
| 0.50 | 1.85 | 0.848 | 0.472 | 0.843 | 0.354 |
| 0.55 | 1.86 | 0.869 | 0.528 | 0.62 | 0.385 |
| 0.60 | 1.89 | 0.916 | 0.711 | 0.532 | 0.485 |
| 0.65 | 1.93 | 0.987 | 1.17 | 0.526 | 0.744 |
| 0.70 | 2 | 1.08 | 2.17 | 0.579 | 1.38 |
| 0.75 | 2.1 | 1.22 | 4.07 | 0.692 | 2.82 |
| 0.80 | 2.23 | 1.38 | 6.88 | 0.872 | 5.48 |
| 0.85 | 2.39 | 1.6 | 14 | 1.13 | 9.68 |

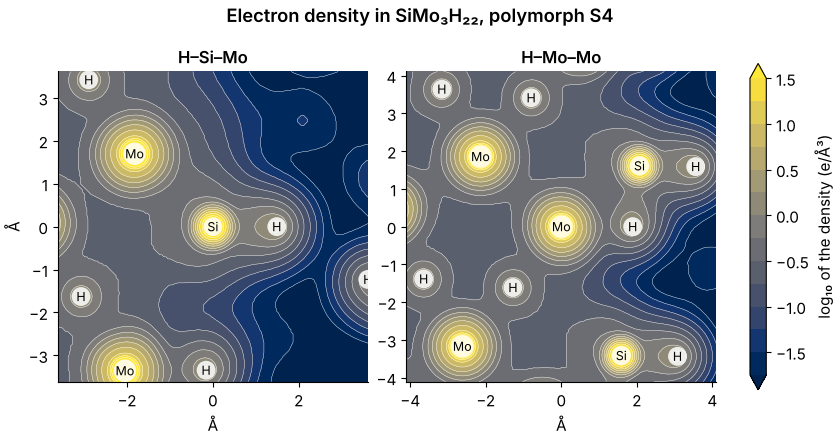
The density of all electrons in planes through H–Si–Mo and H–Mo–Mo, with contours a quarter of a decade apart. Atoms within 0.35 Å of a plane are labelled.

The electron localisation function, ELF, is near 1 where electrons pair, 0.5 in a uniform gas, and near 0 between closed shells. It was found from the smooth valence orbitals on a grid of 18×30×240 points, so it is only qualitative near a nucleus, and means nothing inside the cores. These are its values along the same lines.

| Share | H–H | Si–H | Si–Mo | Mo–H | Mo–Mo |
| --- | --- | --- | --- | --- | --- |
| 0.25 | 1.00 | 0.50 | 0.67 | 0.80 | 0.71 |
| 0.30 | 1.00 | 0.70 | 0.75 | 0.81 | 0.49 |
| 0.35 | 1.00 | 0.86 | 0.77 | 0.76 | 0.29 |
| 0.40 | 1.00 | 0.94 | 0.72 | 0.64 | 0.25 |
| 0.45 | 1.00 | 0.97 | 0.58 | 0.47 | 0.30 |
| 0.50 | 1.00 | 0.98 | 0.40 | 0.31 | 0.36 |
| 0.55 | 1.00 | 0.99 | 0.27 | 0.23 | 0.34 |
| 0.60 | 1.00 | 0.99 | 0.26 | 0.27 | 0.31 |
| 0.65 | 1.00 | 1.00 | 0.41 | 0.45 | 0.37 |
| 0.70 | 1.00 | 1.00 | 0.62 | 0.70 | 0.56 |
| 0.75 | 1.00 | 1.00 | 0.76 | 0.88 | 0.75 |

| Pair | Mean ELF where the density is least |
| --- | --- |
| H–H | 1.00 |
| Si–H | 0.93 |
| Si–Mo | 0.47 |
| Mo–H | 0.24 |
| Mo–Mo | 0.33 |

Only the outer shell of Si counts in this ELF, which raises it beside that element even where a bond is ionic. A high value there doesn't show covalent bonding.

Its maxima above 0.6 that lie over 0.45 Å from every nucleus mark bonding pairs, lone pairs, or the closed outer shell of an anion or a cation. One this close to a heavy atom can lie inside its core. In a void with almost no density the function is unreliable. Those over 0.5 Å beyond the nearest atom's covalent radius aren't listed. This is the highest beside each site.

| Nearest site | ELF | Fractional position | Distance (Å) | Next nearest | Its distance (Å) |
| --- | --- | --- | --- | --- | --- |
| H20 | 1.00 | 0.611 0.867 0.588 | 0.53 | H39 | 0.55 |
| H33 | 1.00 | 0.667 0.133 0.796 | 0.51 | H35 | 0.58 |
| H10 | 1.00 | 0.611 0.833 0.408 | 0.56 | H15 | 0.70 |
| H22 | 1.00 | 0.611 0.833 0.338 | 0.53 | H28 | 0.57 |
| H28 | 1.00 | 0.611 0.833 0.342 | 0.54 | H22 | 0.64 |
| H15 | 1.00 | 0.611 0.833 0.417 | 0.52 | H10 | 0.58 |
| H39 | 1.00 | 0.611 0.767 0.571 | 0.59 | H20 | 0.62 |
| H30 | 1.00 | 0.722 0.700 0.179 | 0.45 | H38 | 0.53 |
| H38 | 1.00 | 0.667 0.700 0.171 | 0.46 | H30 | 0.52 |
| H37 | 1.00 | 0.556 0.200 0.717 | 0.53 | H26 | 0.80 |
| H13 | 1.00 | 0.500 0.867 0.496 | 0.46 | H16 | 0.61 |
| H16 | 1.00 | 0.500 0.867 0.500 | 0.52 | H13 | 0.53 |
| H35 | 1.00 | 0.556 0.267 0.788 | 0.55 | H33 | 0.70 |

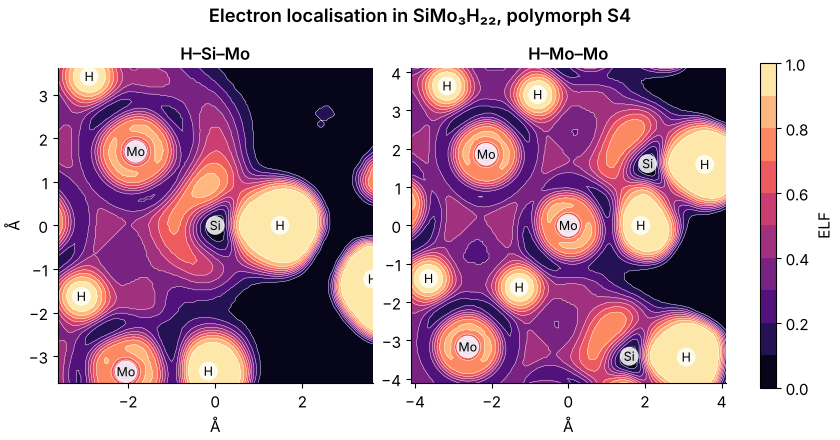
The electron localisation function of the valence electrons in planes through H–Si–Mo and H–Mo–Mo. Atoms within 0.35 Å of a plane are labelled, and values inside their cores mean nothing. Any specks or ragged edges where the density is low are numerical noise.

VASP averages an electron's electrostatic energy in the smooth density over a small sphere round each nucleus. Between atoms of one element, a lower energy tends to bind the core electrons more tightly. It isn't a core level, which also feels exchange and correlation, and the true shape of the atom's own shells inside its sphere. So calculated core levels can split by more or less. These are VASP's values in eV, with the atoms in order of atomic number.

```
 average (electrostatic) potential at core
       1 -37.6198       2 -36.8143       3 -37.6209       4 -36.8059       5 -36.5917
       6 -37.4788       7 -36.5787       8 -37.4781       9 -36.4075      10 -36.4101
      11 -36.4540      12 -36.3820      13 -36.3879      14 -36.4102      15 -36.4068
      16 -36.3901      17 -36.3843      18 -36.4513      19 -36.4212      20 -36.4294
      21 -36.3974      22 -36.3146      23 -36.3898      24 -36.3170      25 -36.3088
      26 -36.4775      27 -36.3450      28 -36.3153      29 -36.3906      30 -36.3664
      31 -36.3900      32 -36.3901      33 -36.3380      34 -36.3162      35 -36.3358
      36 -36.3105      37 -36.4701      38 -36.3784      39 -36.4334      40 -36.3880
      41 -36.3645      42 -36.4192      43 -35.9761      44 -36.0062      45 -91.9439
      46 -91.9417      47-112.5499      48-112.9953      49-112.6215      50-112.6245
      51-112.9969      52-112.4639
```

| Site | Energy at the core (eV) | Below the element's mean (eV) | Madelung potential of the Bader charges (V) | Of the nominal charges (V) |
| --- | --- | --- | --- | --- |
| Si1 | -91.944 | 0.00 | -4.12 | +774.59 |
| Si2 | -91.942 | 0.00 | -4.12 | +779.16 |
| Mo1 | -112.550 | -0.16 | +7.97 | +1205.40 |
| Mo2 | -112.995 | +0.29 | +3.40 | +1060.80 |
| Mo3 | -112.621 | -0.09 | +7.98 | +1063.38 |
| Mo4 | -112.624 | -0.08 | +7.95 | +1065.89 |
| Mo5 | -112.997 | +0.29 | +3.42 | +1057.98 |
| Mo6 | -112.464 | -0.24 | +8.03 | +1203.88 |
| H1 | -37.620 | +1.12 | +19.90 | +1251.79 |
| H2 | -36.814 | +0.31 | +13.10 | +1006.91 |
| H3 | -37.621 | +1.12 | +19.88 | +1253.26 |
| H4 | -36.806 | +0.30 | +13.12 | +1003.02 |
| H5 | -36.592 | +0.09 | +11.72 | +831.08 |
| H6 | -37.479 | +0.98 | +18.99 | +1251.01 |
| H7 | -36.579 | +0.08 | +11.75 | +825.67 |
| H8 | -37.478 | +0.98 | +18.98 | +1252.35 |
| H9 | -36.407 | -0.09 | -4.34 | -596.85 |
| H10 | -36.410 | -0.09 | -4.25 | -797.60 |
| H11 | -36.454 | -0.05 | -3.77 | -863.65 |
| H12 | -36.382 | -0.12 | -4.05 | -873.60 |
| H13 | -36.388 | -0.11 | -3.78 | -886.50 |
| H14 | -36.410 | -0.09 | -3.67 | -553.60 |
| H15 | -36.407 | -0.09 | -3.89 | -817.64 |
| H16 | -36.390 | -0.11 | -4.18 | -886.93 |
| H17 | -36.384 | -0.12 | -4.01 | -859.78 |
| H18 | -36.451 | -0.05 | -4.10 | -873.02 |
| H19 | -36.421 | -0.08 | – | -729.29 |
| H20 | -36.429 | -0.07 | -4.07 | -801.95 |
| H21 | -36.397 | -0.10 | -4.13 | -157.42 |
| H22 | -36.315 | -0.19 | – | -552.30 |
| H23 | -36.390 | -0.11 | -3.75 | -695.00 |
| H24 | -36.317 | -0.18 | -4.03 | -225.92 |
| H25 | -36.309 | -0.19 | -4.17 | -448.98 |
| H26 | -36.477 | -0.02 | -3.89 | -387.77 |
| H27 | -36.345 | -0.16 | -3.35 | +314.81 |
| H28 | -36.315 | -0.19 | -4.08 | -603.33 |
| H29 | -36.391 | -0.11 | -4.13 | -735.56 |
| H30 | -36.366 | -0.14 | -3.15 | +310.65 |
| H31 | -36.390 | -0.11 | -4.02 | -117.70 |
| H32 | -36.390 | -0.11 | -4.25 | +51.27 |
| H33 | -36.338 | -0.16 | -4.21 | +104.91 |
| H34 | -36.316 | -0.19 | -4.21 | -165.93 |
| H35 | -36.336 | -0.17 | -4.39 | -2.11 |
| H36 | -36.310 | -0.19 | -4.09 | -386.81 |
| H37 | -36.470 | -0.03 | -4.24 | -420.88 |
| H38 | -36.378 | -0.12 | -2.59 | +384.63 |
| H39 | -36.433 | -0.07 | -3.76 | -822.11 |
| H40 | -36.388 | -0.11 | -4.40 | -27.46 |
| H41 | -36.364 | -0.14 | -2.13 | +422.82 |
| H42 | -36.419 | -0.08 | – | -704.18 |
| H43 | -35.976 | -0.53 | +7.28 | +533.75 |
| H44 | -36.006 | -0.50 | +7.32 | +527.08 |

The Madelung potentials are Ewald sums over point charges at the other nuclei. A higher one binds electrons more tightly, but it leaves out the atom's own charge and the shapes of its neighbours, so it need not follow small shifts. Their energy, E = ½ Σ qV, is -0.58 eV per atom with the Bader charges and 488.73 with the nominal ones.

## Powder patterns and thermal motion of polymorph S4

DFT here is VASP in r²SCAN+rVV10.

The phonons here are calculated in the learned interatomic potential that was used for the structure search.

A powder pattern is how a laboratory would recognise the phase. The lines' places follow from the cell by Bragg's law, λ = 2d sin θ, and their strengths from the structure factor F = Σ f·exp(−2π² g·U·g)·exp(2πi g·r), summed over the atoms. Here g is the reciprocal vector of length 1/d, r an atom's place, U its tensor of mean square displacements, and f its scattering strength. For X-rays f starts at the atomic number and falls with sin θ/λ, and for neutrons it's a fixed length, which doesn't grow with the atomic number. Both come from standard tables for neutral, natural atoms. The wavelength is set to λ = 1.5406 Å (copper Kα₁) throughout.

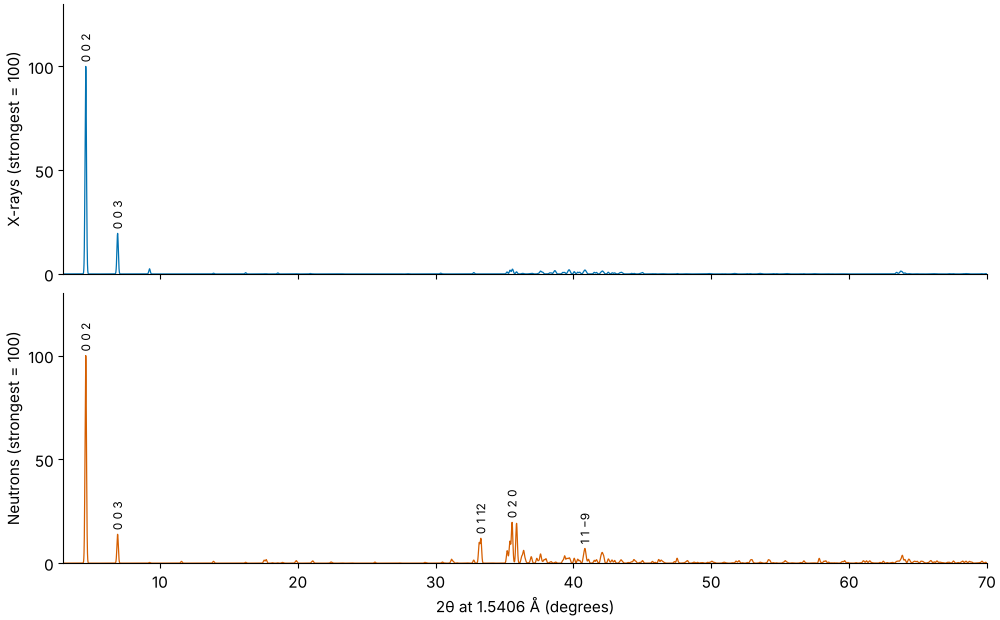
The calculated powder pattern of S4, for X-rays (top) and neutrons (bottom). Lines are given a full width of 0.12°, and some strong peaks are labelled, in the conventional cell of S4, by the reflection that adds the most at their top.

### Polymorph S4

DFT's static cell, in P1, has a = 2.931, b = 5.047 and c = 38.253 Å, with α = 90.2°, β = 92.0° and γ = 90.0°. No thermal expansion could be calculated for it, so that cell is used, and a warm sample's lines would shift.

Its harmonic phonons in the learned potential aren't all real as interpolated, so no thermal factors are applied, and the lines at high angles are too strong.

#### The strongest X-ray line, worked through

For 0 0 2, d = 19.1145 Å, so 2θ = 4.62° and sin θ/λ = 0.0262 per Å. Each element's sum is over its atoms in the calculated cell of 52, and holds their phases.

| Element | f (electrons) | Sum, real part | Imaginary part |
| --- | --- | --- | --- |
| H | 0.99 | −2.900 | −0.738 |
| Si | 13.84 | 0.369 | 0.016 |
| Mo | 41.69 | 4.890 | 0.220 |

Adding f times each sum gives |F| = 206.3 electrons. The line's strength is |F|² times the number of equivalent reflections, 2, times the Lorentz and polarisation factor (1 + cos²2θ)/(sin²θ·cos θ) = 1228.5. Neutrons have the same form without the factor 1 + cos²2θ.

#### Lines

From 2θ = 3.1° to 70°, 71 distinct reflections reach 1% of the strongest for X-rays or for neutrons. Reflections that overlap are listed apart.

| h k l | d (Å) | 2θ (°) | Equivalents | X-ray F (electrons) | X-ray strength (strongest = 100) | Neutron F (fm) | Neutron strength (strongest = 100) |
| --- | --- | --- | --- | --- | --- | --- | --- |
| 0 0 2 | 19.1145 | 4.62 | 2 | 206.3 | 100.0 | 45.4 | 100.0 |
| 0 0 3 | 12.7430 | 6.93 | 2 | 137.0 | 19.5 | 25.4 | 13.9 |
| 0 0 4 | 9.5573 | 9.25 | 2 | 65.3 | 2.5 | 5.2 | 0.3 |
| 0 1 0 | 5.0470 | 17.56 | 2 | 23.2 | 0.1 | 20.5 | 1.4 |
| 0 1 −11 | 2.8680 | 31.16 | 2 | 7.3 | 0.0 | 40.2 | 1.8 |
| 0 0 14 | 2.7306 | 32.77 | 2 | 125.0 | 0.7 | 37.8 | 1.5 |
| 0 1 −12 | 2.6990 | 33.17 | 2 | 22.6 | 0.0 | 96.4 | 9.4 |
| 0 1 12 | 2.6889 | 33.29 | 2 | 25.5 | 0.0 | 107.4 | 11.5 |
| 0 0 15 | 2.5486 | 35.18 | 2 | 162.0 | 1.0 | 68.5 | 4.2 |
| 0 1 −13 | 2.5455 | 35.23 | 2 | 14.3 | 0.0 | 50.3 | 2.3 |
| 0 1 13 | 2.5363 | 35.36 | 2 | 9.7 | 0.0 | 56.4 | 2.8 |
| 1 −1 0 | 2.5337 | 35.40 | 2 | 114.0 | 0.5 | 36.9 | 1.2 |
| 1 1 0 | 2.5331 | 35.41 | 2 | 117.4 | 0.5 | 34.4 | 1.1 |
| 1 1 −1 | 2.5329 | 35.41 | 2 | 107.0 | 0.4 | 65.4 | 3.8 |
| −1 1 1 | 2.5328 | 35.41 | 2 | 109.3 | 0.4 | 45.9 | 1.9 |
| 1 −1 1 | 2.5235 | 35.55 | 2 | 92.3 | 0.3 | 75.2 | 5.0 |
| 0 2 0 | 2.5235 | 35.55 | 2 | 111.0 | 0.4 | 105.2 | 9.8 |
| 1 1 1 | 2.5222 | 35.57 | 2 | 102.5 | 0.4 | 34.8 | 1.1 |
| 1 1 −2 | 2.5217 | 35.57 | 2 | 95.5 | 0.3 | 59.3 | 3.1 |
| 0 2 −2 | 2.5031 | 35.85 | 2 | 80.8 | 0.2 | 63.6 | 3.5 |
| 1 −1 2 | 2.5026 | 35.85 | 2 | 75.9 | 0.2 | 56.7 | 2.8 |
| 1 1 2 | 2.5007 | 35.88 | 2 | 62.8 | 0.1 | 85.3 | 6.3 |
| 0 2 2 | 2.5004 | 35.89 | 2 | 79.2 | 0.2 | 57.9 | 2.9 |
| 1 1 −3 | 2.4999 | 35.89 | 2 | 73.4 | 0.2 | 52.3 | 2.4 |
| −1 1 3 | 2.4985 | 35.91 | 2 | 64.6 | 0.1 | 58.5 | 3.0 |
| 0 2 −3 | 2.4774 | 36.23 | 2 | 47.6 | 0.1 | 48.0 | 2.0 |
| 0 2 3 | 2.4735 | 36.29 | 2 | 44.4 | 0.1 | 45.8 | 1.8 |
| 1 1 −4 | 2.4683 | 36.37 | 2 | 42.8 | 0.1 | 37.9 | 1.2 |
| −1 1 4 | 2.4663 | 36.40 | 2 | 36.8 | 0.0 | 72.6 | 4.5 |
| 1 0 8 | 2.4595 | 36.50 | 2 | 25.1 | 0.0 | 45.8 | 1.8 |
| 1 −1 4 | 2.4323 | 36.93 | 2 | 53.5 | 0.1 | 49.2 | 2.0 |
| 1 1 4 | 2.4293 | 36.97 | 2 | 52.2 | 0.1 | 38.7 | 1.2 |
| 0 1 −14 | 2.4059 | 37.35 | 2 | 11.9 | 0.0 | 53.2 | 2.3 |
| 0 0 16 | 2.3893 | 37.62 | 2 | 190.8 | 1.2 | 71.5 | 4.1 |
| 1 0 9 | 2.3731 | 37.88 | 2 | 17.7 | 0.0 | 45.9 | 1.7 |
| 1 0 −10 | 2.3652 | 38.01 | 2 | 21.9 | 0.0 | 51.6 | 2.1 |
| 0 2 −7 | 2.2944 | 39.23 | 2 | 157.1 | 0.7 | 41.4 | 1.3 |
| 0 2 7 | 2.2871 | 39.36 | 2 | 160.8 | 0.7 | 38.8 | 1.1 |
| 1 0 10 | 2.2870 | 39.37 | 2 | 9.0 | 0.0 | 56.6 | 2.4 |
| 1 0 −11 | 2.2792 | 39.51 | 2 | 10.5 | 0.0 | 47.9 | 1.7 |
| 1 −1 7 | 2.2742 | 39.60 | 2 | 169.6 | 0.8 | 42.9 | 1.3 |
| 1 1 −8 | 2.2685 | 39.70 | 2 | 171.1 | 0.8 | 44.3 | 1.4 |
| −1 1 8 | 2.2649 | 39.77 | 2 | 173.2 | 0.8 | 40.9 | 1.2 |
| 0 0 17 | 2.2488 | 40.06 | 2 | 201.2 | 1.1 | 57.4 | 2.4 |
| 0 2 −8 | 2.2353 | 40.32 | 2 | 175.0 | 0.8 | 51.8 | 1.9 |
| 0 2 8 | 2.2276 | 40.46 | 2 | 177.1 | 0.8 | 43.2 | 1.3 |
| 1 −1 8 | 2.2130 | 40.74 | 2 | 178.6 | 0.8 | 66.1 | 3.0 |
| 1 1 8 | 2.2089 | 40.82 | 2 | 178.8 | 0.8 | 64.7 | 2.9 |
| 1 1 −9 | 2.2071 | 40.85 | 2 | 177.6 | 0.8 | 72.9 | 3.7 |
| −1 1 9 | 2.2033 | 40.93 | 2 | 180.2 | 0.9 | 53.6 | 2.0 |
| 1 0 −12 | 2.1946 | 41.10 | 2 | 11.4 | 0.0 | 52.2 | 1.9 |
| 0 2 −9 | 2.1735 | 41.51 | 2 | 174.3 | 0.8 | 45.1 | 1.4 |
| 0 2 9 | 2.1656 | 41.67 | 2 | 172.2 | 0.7 | 48.3 | 1.6 |
| 1 −1 9 | 2.1497 | 42.00 | 2 | 166.9 | 0.7 | 64.0 | 2.7 |
| 1 1 9 | 2.1455 | 42.08 | 2 | 164.7 | 0.7 | 69.3 | 3.1 |
| 1 1 −10 | 2.1436 | 42.12 | 2 | 166.5 | 0.7 | 48.6 | 1.5 |
| −1 1 10 | 2.1397 | 42.20 | 2 | 162.7 | 0.6 | 67.5 | 3.0 |
| 0 0 18 | 2.1238 | 42.53 | 2 | 185.3 | 0.8 | 53.6 | 1.8 |
| 0 2 10 | 2.1020 | 42.99 | 2 | 147.0 | 0.5 | 45.3 | 1.3 |
| 1 1 10 | 2.0810 | 43.45 | 2 | 133.0 | 0.4 | 43.3 | 1.2 |
| 0 2 11 | 2.0379 | 44.42 | 2 | 106.9 | 0.2 | 41.9 | 1.0 |
| 0 0 19 | 2.0121 | 45.02 | 2 | 146.8 | 0.5 | 43.4 | 1.1 |
| 1 0 14 | 1.9636 | 46.19 | 2 | 14.9 | 0.0 | 56.1 | 1.8 |
| −1 2 9 | 1.7565 | 52.02 | 2 | 17.6 | 0.0 | 49.4 | 1.1 |
| 1 −2 9 | 1.7310 | 52.85 | 2 | 14.3 | 0.0 | 53.9 | 1.3 |
| 1 2 −10 | 1.7277 | 52.96 | 2 | 14.3 | 0.0 | 55.5 | 1.4 |
| 1 2 10 | 1.6923 | 54.15 | 2 | 5.9 | 0.0 | 54.3 | 1.3 |
| −1 2 11 | 1.6893 | 54.26 | 2 | 7.6 | 0.0 | 52.7 | 1.2 |
| 0 0 24 | 1.5929 | 57.84 | 2 | 56.1 | 0.0 | 77.4 | 2.3 |
| −1 2 14 | 1.5809 | 58.32 | 2 | 15.1 | 0.0 | 52.9 | 1.1 |
| 1 −3 3 | 1.4473 | 64.31 | 2 | 74.5 | 0.1 | 63.2 | 1.3 |

### Limits

Texture, absorption, anomalous scattering and diffuse scattering are left out. The peaks' angles have no error bar, since the learned potential's relaxed structure is too far from DFT's for their lines to be compared. No thermal factors or expansion could be calculated for S4, since too many of its interpolated phonons in the learned potential are imaginary. Ordinary hydrogen gives neutrons a large incoherent background, and the deuteride's strengths would differ.

## Optical properties of SiMo3H22 in polymorph S4

It is one ordered structure, in space group P1.

#### Set-up

The cell has 52 atoms, and these vectors in Å, which fix the axes x, y and z and all fractional coordinates: a₁ = (2.9309, 0.0001, -0.0001); a₂ = (-0.0009, 5.0470, 0.0003); a₃ = (-1.3293, -0.1615, 38.2291). The ground state is that of r²SCAN+rVV10 in VASP, at 600 eV on an 11×7×1 mesh, with 136 valence electrons.

```
       N       E                     dE             d eps       ncg     rms          rms(c)
DAV:   1    -0.337407991323E+03   -0.33741E+03   -0.29528E+01 15032   0.337E+01    0.169E+01
DAV:   2    -0.346147981980E+03   -0.87400E+01   -0.10940E+02 15824   0.414E+01    0.249E+01
DAV:   3    -0.325678456680E+03    0.20470E+02   -0.55517E+01 14968   0.276E+01    0.490E+00
DAV:   4    -0.327018786151E+03   -0.13403E+01   -0.55025E+00 13304   0.755E+00    0.285E+00
DAV:   5    -0.327045409240E+03   -0.26623E-01   -0.62908E-01 14056   0.346E+00    0.225E+00
DAV:   6    -0.326998214804E+03    0.47194E-01   -0.21976E-01 14472   0.214E+00    0.159E+00
DAV:   7    -0.326993739610E+03    0.44752E-02   -0.22149E-01 15728   0.253E+00    0.121E+00
DAV:   8    -0.326971127988E+03    0.22612E-01   -0.18708E-01 14568   0.186E+00    0.500E-01
DAV:   9    -0.326972722603E+03   -0.15946E-02   -0.36259E-02 14472   0.107E+00    0.426E-01
DAV:  10    -0.326970317347E+03    0.24053E-02   -0.77278E-03 14640   0.562E-01    0.256E-01
DAV:  11    -0.326969230421E+03    0.10869E-02   -0.13588E-03 14440   0.204E-01    0.153E-01
DAV:  12    -0.326967722097E+03    0.15083E-02   -0.14992E-03 14096   0.222E-01    0.619E-02
DAV:  13    -0.326967020489E+03    0.70161E-03   -0.29369E-04 14016   0.112E-01    0.547E-02
DAV:  14    -0.326966352407E+03    0.66808E-03   -0.12836E-04 12536   0.103E-01    0.532E-02
DAV:  15    -0.326965623892E+03    0.72851E-03   -0.17259E-04 12840   0.122E-01    0.484E-02
DAV:  16    -0.326963865875E+03    0.17580E-02   -0.52950E-04 13488   0.206E-01    0.347E-02
DAV:  17    -0.326963064208E+03    0.80167E-03   -0.62304E-04 11920   0.138E-01    0.230E-02
DAV:  18    -0.326962571263E+03    0.49295E-03   -0.34676E-04 11520   0.121E-01    0.201E-02
DAV:  19    -0.326962191929E+03    0.37933E-03   -0.34680E-04  9552   0.963E-02    0.181E-02
DAV:  20    -0.326961912166E+03    0.27976E-03   -0.19100E-04  9456   0.729E-02    0.144E-02
DAV:  21    -0.326961566449E+03    0.34572E-03   -0.13313E-04 11496   0.901E-02    0.182E-02
DAV:  22    -0.326961494644E+03    0.71805E-04   -0.33276E-04  9000   0.484E-02    0.167E-02
DAV:  23    -0.326961300798E+03    0.19385E-03   -0.54471E-05 10080   0.603E-02    0.983E-03
DAV:  24    -0.326961101334E+03    0.19946E-03   -0.48586E-05 10016   0.940E-02    0.138E-02
DAV:  25    -0.326961108989E+03   -0.76559E-05   -0.23356E-04  8736   0.295E-02    0.108E-02
DAV:  26    -0.326961095242E+03    0.13747E-04   -0.17018E-05  9304   0.134E-02
   1 F= -.32696110E+03 E0= -.32694613E+03  d E =-.299290E-01
```

Its density was then held while many empty bands were found on other meshes. ε₂ is the sum of the squared dipoles of all the vertical transitions at each energy, broadened by Gaussians of 0.2 eV, and ε₁ follows from it by the Kramers–Kronig relation. This treats electrons and holes as independent, so it has no excitons, no local fields and no transitions that need a phonon. These are the optical run's main settings.

```
ENCUT = 600
NBANDS = 235
ISMEAR = 0
SIGMA = 0.2
METAGGA = R2SCAN
LUSE_VDW = True
BPARAM = 11.95
CPARAM = 0.0093
ICHARG = 11
LOPTICS = True
OMEGAMAX = 120
NEDOS = 12001
CSHIFT = 0.01
```

#### Convergence

Bands cross the Fermi level, so there is no gap, and the free electrons screen light with a plasma energy ωp, which their velocities at the Fermi level set. The run has no spin. Magnetic order or a larger cell, which it doesn't allow, could open a gap. A run is complete up to its top band's lowest level, measured from the Fermi level, and VASP rounds the number of bands up to suit its processors.

On the 11×7×2 mesh VASP gives this tensor of ωp², in eV²:

```
 plasma frequency squared (from intraband transitions)
       2.954      -0.001      -0.000
      -0.001       2.570       0.000
      -0.000       0.000       0.000
```

On the 12×7×2 mesh VASP gives this tensor of ωp², in eV²:

```
 plasma frequency squared (from intraband transitions)
       3.526      -0.003      -0.000
      -0.003       2.454       0.000
      -0.000       0.000       0.000
```

On the 13×8×2 mesh VASP gives this tensor of ωp², in eV²:

```
 plasma frequency squared (from intraband transitions)
       3.489       0.000      -0.000
       0.000       1.983       0.000
      -0.000       0.000       0.000
```

| Mesh | Distinct points | Bands | Complete to (eV) | ωp² along x (eV²) | Along y | Along z |
| --- | --- | --- | --- | --- | --- | --- |
| 11×7×2 | 78 | 240 | 23.57 | 2.95 | 2.57 | 0.00 |
| 12×7×2 | 86 | 240 | 23.54 | 3.53 | 2.45 | 0.00 |
| 13×8×2 | 106 | 240 | 23.54 | 3.49 | 1.98 | 0.00 |

A metal's sums are rough, so the meshes are averaged. The free electrons add −ωp² / (ω (ω + iγ)) to the tensor, with an assumed damping γ of 0.1 eV. VASP's mean ωp² is 1.886 eV², whose root is 1.37 eV.

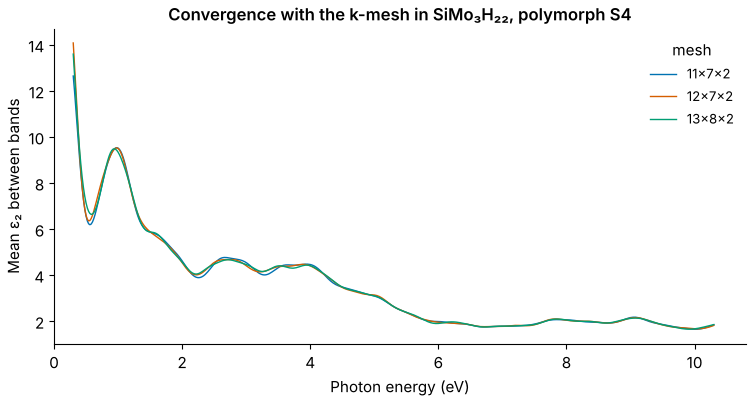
The mean ε₂ of transitions between bands on each k-mesh, as calculated, with no shift and no further smoothing.

#### The spectrum

 These are rows of VASP's imaginary part, every 0.1 eV and then every 0.5, on the 13×8×2 mesh, which has only the transitions between bands.

```
  frequency dependent IMAGINARY DIELECTRIC FUNCTION (independent particle, no local field effects) density-density
     E(ev)      X         Y         Z
    0.100000   20.580914   16.876763    0.157266
    0.200000   27.239499   22.395177    0.347561
    0.300000   22.259217   17.865951    0.668244
    0.400000   15.370340   11.488835    1.339717
    0.500000   11.027412    7.785458    2.567746
    0.600000    8.894251    6.806645    4.240732
    0.700000    8.231782    7.807706    5.907639
    0.800000    8.663715    9.888837    7.100302
    0.900000    9.305823   11.335898    7.586734
    1.000000    9.384940   11.094610    7.540220
    1.100000    8.920896    9.819944    7.287610
    1.200000    7.974779    8.419055    6.831373
    1.300000    6.718293    7.188051    6.257130
    1.400000    5.733335    6.330393    6.092063
    1.500000    5.229869    5.829712    6.565180
    1.600000    4.949190    5.388442    7.073987
    1.700000    4.686361    5.038138    6.885288
    1.800000    4.393745    5.058903    6.070641
    1.900000    4.062810    5.299052    5.252867
    2.000000    3.753581    5.290437    4.663953
    2.100000    3.677326    5.010854    4.025750
    2.200000    3.995786    4.858943    3.299966
    2.300000    4.571217    5.003973    2.819091
    2.400000    5.029344    5.230359    2.725214
    2.500000    5.132341    5.349316    2.947954
    2.600000    5.020687    5.392069    3.372622
    2.700000    4.891246    5.299230    3.815101
    2.800000    4.745715    4.916916    4.237592
    2.900000    4.624641    4.379139    4.644661
    3.000000    4.595556    4.043976    4.748876
    3.100000    4.554937    4.044404    4.387848
    3.200000    4.489272    4.214734    3.858096
    3.300000    4.626446    4.419961    3.479790
    3.400000    4.972510    4.644635    3.293701
    3.500000    5.174947    4.829188    3.204721
    3.600000    5.058260    4.903506    3.150502
    3.700000    4.842615    4.915718    3.157581
    3.800000    4.782238    4.909653    3.321038
    3.900000    4.850821    4.766471    3.651334
    4.000000    4.850812    4.424483    3.959444
    4.100000    4.683769    4.083591    4.053347
    4.200000    4.390882    3.907807    3.956714
    4.300000    4.080017    3.774085    3.785173
    4.400000    3.841105    3.536510    3.612916
    4.500000    3.679855    3.244586    3.527285
    4.600000    3.548016    2.986552    3.598118
    4.700000    3.388912    2.782861    3.764429
    4.800000    3.162229    2.628259    3.926012
    4.900000    2.901065    2.503093    4.092332
    5.000000    2.679027    2.396475    4.236162
    5.100000    2.502436    2.316697    4.182412
    5.200000    2.367459    2.258570    3.852038
    5.300000    2.328775    2.209915    3.375975
    5.400000    2.397713    2.164673    2.914554
    5.500000    2.468328    2.108343    2.589195
    5.600000    2.412473    2.012526    2.447573
    5.700000    2.236985    1.868368    2.388200
    5.800000    2.073248    1.718232    2.277621
    5.900000    2.028106    1.620645    2.117379
    6.000000    2.113968    1.595309    1.998570
    6.100000    2.263582    1.616486    1.948881
    6.200000    2.363657    1.644769    1.910840
    6.300000    2.344998    1.652098    1.863653
    6.400000    2.238197    1.623734    1.845631
    6.500000    2.098019    1.568614    1.855049
    6.600000    1.965198    1.520177    1.857293
    6.700000    1.891008    1.504825    1.854527
    6.800000    1.894242    1.519238    1.859622
    6.900000    1.927428    1.530899    1.872900
    7.000000    1.923713    1.512277    1.919176
    7.100000    1.866992    1.474034    2.026039
    7.200000    1.794531    1.436178    2.162040
    7.300000    1.733838    1.414113    2.274682
    7.400000    1.671414    1.439631    2.357763
    7.500000    1.598577    1.539592    2.435951
    7.600000    1.548097    1.694066    2.547807
    7.700000    1.549734    1.830997    2.690690
    7.800000    1.587194    1.889032    2.780568
    7.900000    1.617621    1.874561    2.772855
    8.000000    1.613639    1.826804    2.727406
    8.100000    1.579506    1.783707    2.692112
    8.200000    1.533748    1.783253    2.671740
    8.300000    1.498241    1.825687    2.659663
    8.400000    1.483242    1.863766    2.607926
    8.500000    1.473086    1.879344    2.494390
    8.600000    1.461605    1.918358    2.382917
    8.700000    1.476932    2.010580    2.338442
    8.800000    1.540424    2.118995    2.355692
    8.900000    1.645616    2.195454    2.382380
    9.000000    1.775009    2.227625    2.367781
    9.100000    1.880479    2.224180    2.298352
    9.200000    1.883707    2.189159    2.211183
    9.300000    1.768856    2.121058    2.150283
    9.400000    1.625876    2.032180    2.107419
    9.500000    1.542179    1.950527    2.048950
    9.600000    1.510502    1.886530    1.969648
    9.700000    1.477413    1.823606    1.894254
    9.800000    1.436509    1.758384    1.844521
    9.900000    1.430218    1.713052    1.821306
   10.000000    1.481161    1.708452    1.820347
   10.100000    1.570599    1.740503    1.847023
   10.200000    1.661468    1.780372    1.910046
   10.300000    1.725868    1.822288    2.017536
   10.500000    1.874730    2.100140    2.433058
   11.000000    2.780443    3.647650    3.294841
   11.500000    3.434539    3.966258    3.409227
   12.000000    2.911006    2.417765    2.542785
   12.500000    2.054080    1.860713    1.776776
   13.000000    1.406299    1.380838    1.307838
   13.500000    1.113884    1.272520    1.240349
   14.000000    1.049923    1.144823    1.109129
   14.500000    1.088097    1.062165    1.049987
   15.000000    0.970376    0.902584    0.891669
   15.500000    0.956550    0.872321    0.798735
   16.000000    0.874538    0.799864    0.783239
   16.500000    0.824227    0.827195    0.799613
   17.000000    0.773649    0.795320    0.735499
   17.500000    0.750887    0.745041    0.702605
   18.000000    0.658511    0.647392    0.645750
   18.500000    0.580183    0.579645    0.562819
   19.000000    0.530256    0.544103    0.515941
   19.500000    0.475677    0.516722    0.495765
   20.000000    0.447881    0.465976    0.457096
   20.500000    0.396137    0.417232    0.403193
   21.000000    0.352033    0.358727    0.360105
   21.500000    0.283417    0.304059    0.332863
   22.000000    0.258813    0.278401    0.317480
   22.500000    0.242342    0.245034    0.292012
   23.000000    0.231790    0.224379    0.252659
   23.500000    0.240315    0.203148    0.217570
```

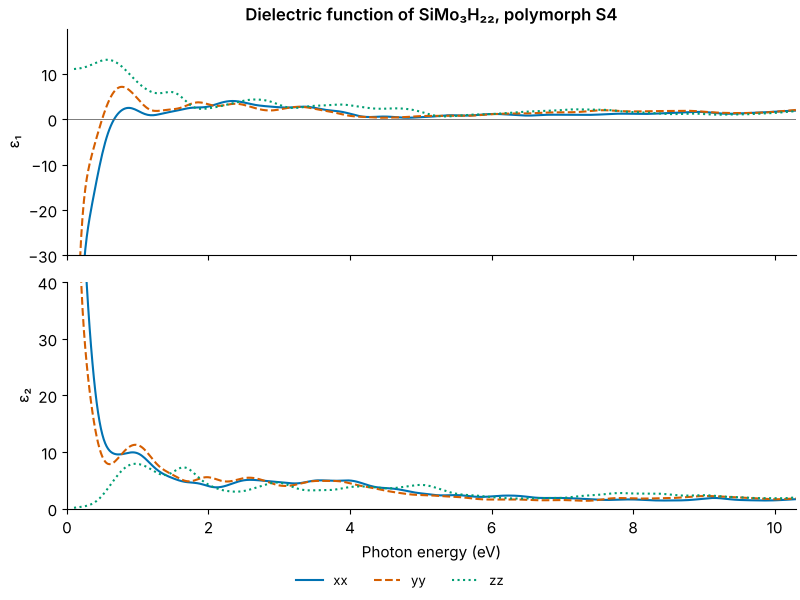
The real (top) and imaginary (bottom) diagonal parts of the dielectric tensor from independent transitions in r²SCAN+rVV10, with the free electrons' term. It is drawn from 0.1 eV, with the scales cut.

The table gives the tensor that results, in the axes above, each value as a mean over 0.02 eV. The complex index is n + ik = √ε, the absorption coefficient is α = 4πk/λ, and the reflectance face on is |(√ε − 1)/(√ε + 1)|². In the table n, k and α are those of the mean of the tensor's diagonal, and R is the mean over its three principal polarisations.

| Energy (eV) | ε₁ xx | ε₁ yy | ε₁ zz | ε₂ xx | ε₂ yy | ε₂ zz | n | k | α (1/µm) | R (%) |
| --- | --- | --- | --- | --- | --- | --- | --- | --- | --- | --- |
| 0.2 | -42.53 | -26.30 | 11.24 | 62.60 | 40.39 | 0.33 | 3.181 | 5.414 | 10.98 | 62.1 |
| 0.3 | -23.72 | -11.35 | 11.68 | 35.58 | 23.01 | 0.59 | 2.590 | 3.808 | 11.58 | 57.3 |
| 0.4 | -15.05 | -5.11 | 12.34 | 20.80 | 14.00 | 1.20 | 2.199 | 2.728 | 11.06 | 52.7 |
| 0.5 | -7.59 | 0.14 | 12.93 | 13.10 | 9.19 | 2.35 | 2.263 | 1.815 | 9.20 | 44.7 |
| 0.6 | -2.25 | 4.28 | 13.04 | 10.28 | 7.86 | 3.96 | 2.641 | 1.395 | 8.48 | 37.7 |
| 0.7 | 0.78 | 6.62 | 12.46 | 9.61 | 8.61 | 5.64 | 2.912 | 1.366 | 9.69 | 35.8 |
| 0.8 | 2.20 | 7.07 | 11.24 | 9.68 | 10.02 | 7.02 | 3.006 | 1.482 | 12.01 | 36.1 |
| 0.9 | 2.44 | 6.13 | 9.66 | 9.93 | 11.06 | 7.79 | 2.952 | 1.625 | 14.82 | 36.6 |
| 1.0 | 1.85 | 4.48 | 8.09 | 9.78 | 11.23 | 7.91 | 2.791 | 1.726 | 17.50 | 36.8 |
| 1.1 | 1.13 | 2.85 | 6.82 | 8.93 | 10.39 | 7.54 | 2.574 | 1.739 | 19.39 | 36.0 |
| 1.2 | 0.85 | 1.93 | 5.96 | 7.70 | 8.90 | 6.87 | 2.373 | 1.648 | 20.05 | 33.9 |
| 1.3 | 1.05 | 1.83 | 5.70 | 6.63 | 7.52 | 6.18 | 2.260 | 1.499 | 19.75 | 31.2 |
| 1.4 | 1.40 | 2.02 | 5.90 | 5.90 | 6.63 | 5.97 | 2.238 | 1.378 | 19.55 | 29.0 |
| 1.5 | 1.71 | 2.18 | 5.92 | 5.37 | 5.94 | 6.48 | 2.240 | 1.323 | 20.12 | 27.8 |
| 1.6 | 2.03 | 2.47 | 5.10 | 4.94 | 5.26 | 7.18 | 2.216 | 1.308 | 21.20 | 26.6 |
| 1.7 | 2.37 | 3.05 | 3.67 | 4.69 | 4.85 | 7.15 | 2.164 | 1.286 | 22.15 | 25.5 |
| 1.8 | 2.54 | 3.60 | 2.57 | 4.58 | 4.99 | 6.22 | 2.111 | 1.246 | 22.73 | 24.8 |
| 1.9 | 2.59 | 3.65 | 2.25 | 4.35 | 5.41 | 5.08 | 2.065 | 1.199 | 23.08 | 23.8 |
| 2.0 | 2.78 | 3.24 | 2.37 | 3.99 | 5.55 | 4.25 | 2.023 | 1.137 | 23.05 | 22.3 |
| 2.1 | 3.23 | 2.92 | 2.63 | 3.78 | 5.25 | 3.67 | 2.009 | 1.053 | 22.42 | 20.9 |
| 2.2 | 3.70 | 3.00 | 2.97 | 3.90 | 4.88 | 3.28 | 2.046 | 0.982 | 21.90 | 20.1 |
| 2.3 | 3.97 | 3.28 | 3.34 | 4.27 | 4.83 | 3.07 | 2.110 | 0.962 | 22.42 | 20.3 |
| 2.4 | 3.94 | 3.37 | 3.70 | 4.71 | 5.10 | 3.01 | 2.157 | 0.991 | 24.10 | 21.2 |
| 2.5 | 3.66 | 3.14 | 4.06 | 5.02 | 5.39 | 3.13 | 2.169 | 1.041 | 26.38 | 22.2 |
| 2.6 | 3.31 | 2.69 | 4.29 | 5.10 | 5.47 | 3.44 | 2.147 | 1.088 | 28.66 | 22.9 |
| 2.7 | 3.04 | 2.25 | 4.31 | 5.03 | 5.27 | 3.83 | 2.109 | 1.117 | 30.57 | 23.2 |
| 2.8 | 2.86 | 1.97 | 4.15 | 4.92 | 4.89 | 4.23 | 2.067 | 1.132 | 32.14 | 23.1 |
| 2.9 | 2.73 | 1.92 | 3.75 | 4.83 | 4.45 | 4.56 | 2.024 | 1.139 | 33.48 | 22.8 |
| 3.0 | 2.61 | 2.12 | 3.15 | 4.72 | 4.11 | 4.61 | 1.978 | 1.133 | 34.44 | 22.1 |
| 3.1 | 2.55 | 2.42 | 2.65 | 4.58 | 4.02 | 4.29 | 1.940 | 1.107 | 34.79 | 21.4 |
| 3.2 | 2.61 | 2.65 | 2.46 | 4.47 | 4.16 | 3.80 | 1.930 | 1.074 | 34.83 | 20.7 |
| 3.3 | 2.73 | 2.72 | 2.56 | 4.53 | 4.44 | 3.41 | 1.947 | 1.060 | 35.45 | 20.5 |
| 3.4 | 2.71 | 2.57 | 2.78 | 4.76 | 4.73 | 3.25 | 1.964 | 1.081 | 37.26 | 21.0 |
| 3.5 | 2.48 | 2.27 | 2.93 | 4.97 | 4.89 | 3.25 | 1.953 | 1.119 | 39.69 | 21.7 |
| 3.6 | 2.18 | 1.97 | 3.00 | 5.01 | 4.92 | 3.28 | 1.922 | 1.145 | 41.78 | 22.1 |
| 3.7 | 1.95 | 1.70 | 3.08 | 4.95 | 4.91 | 3.29 | 1.893 | 1.158 | 43.42 | 22.3 |
| 3.8 | 1.79 | 1.39 | 3.18 | 4.93 | 4.90 | 3.40 | 1.873 | 1.177 | 45.34 | 22.8 |
| 3.9 | 1.56 | 1.02 | 3.19 | 4.99 | 4.76 | 3.62 | 1.841 | 1.211 | 47.85 | 23.5 |
| 4.0 | 1.19 | 0.72 | 3.05 | 4.98 | 4.48 | 3.83 | 1.786 | 1.240 | 50.28 | 24.0 |
| 4.1 | 0.78 | 0.57 | 2.82 | 4.76 | 4.18 | 3.93 | 1.717 | 1.249 | 51.90 | 24.1 |
| 4.2 | 0.51 | 0.48 | 2.59 | 4.38 | 3.93 | 3.92 | 1.650 | 1.236 | 52.61 | 23.8 |
| 4.3 | 0.47 | 0.39 | 2.39 | 3.99 | 3.71 | 3.84 | 1.594 | 1.207 | 52.61 | 23.1 |
| 4.4 | 0.53 | 0.32 | 2.29 | 3.75 | 3.45 | 3.70 | 1.554 | 1.170 | 52.18 | 22.2 |
| 4.5 | 0.56 | 0.31 | 2.30 | 3.65 | 3.19 | 3.60 | 1.532 | 1.136 | 51.80 | 21.5 |
| 4.6 | 0.49 | 0.34 | 2.36 | 3.56 | 2.97 | 3.62 | 1.518 | 1.114 | 51.93 | 21.1 |
| 4.7 | 0.37 | 0.40 | 2.36 | 3.39 | 2.78 | 3.76 | 1.502 | 1.102 | 52.48 | 20.8 |
| 4.8 | 0.31 | 0.47 | 2.24 | 3.14 | 2.61 | 3.94 | 1.481 | 1.090 | 53.02 | 20.4 |
| 4.9 | 0.35 | 0.58 | 2.00 | 2.89 | 2.48 | 4.12 | 1.463 | 1.081 | 53.68 | 19.9 |
| 5.0 | 0.42 | 0.67 | 1.61 | 2.72 | 2.42 | 4.20 | 1.439 | 1.082 | 54.83 | 19.4 |
| 5.1 | 0.49 | 0.70 | 1.15 | 2.56 | 2.38 | 4.08 | 1.395 | 1.079 | 55.79 | 19.1 |
| 5.2 | 0.61 | 0.70 | 0.79 | 2.42 | 2.31 | 3.76 | 1.344 | 1.053 | 55.48 | 18.4 |
| 5.3 | 0.76 | 0.72 | 0.61 | 2.36 | 2.22 | 3.34 | 1.309 | 1.008 | 54.14 | 17.3 |
| 5.4 | 0.85 | 0.75 | 0.61 | 2.39 | 2.15 | 2.95 | 1.292 | 0.966 | 52.87 | 16.4 |
| 5.5 | 0.83 | 0.75 | 0.72 | 2.41 | 2.09 | 2.65 | 1.279 | 0.932 | 51.95 | 15.6 |
| 5.6 | 0.78 | 0.74 | 0.86 | 2.34 | 1.99 | 2.47 | 1.265 | 0.897 | 50.90 | 14.7 |
| 5.7 | 0.80 | 0.76 | 0.97 | 2.20 | 1.85 | 2.39 | 1.255 | 0.856 | 49.44 | 13.7 |
| 5.8 | 0.91 | 0.85 | 1.00 | 2.10 | 1.72 | 2.30 | 1.257 | 0.813 | 47.77 | 12.6 |
| 5.9 | 1.05 | 0.97 | 1.03 | 2.10 | 1.64 | 2.18 | 1.272 | 0.776 | 46.38 | 11.7 |
| 6.0 | 1.13 | 1.08 | 1.11 | 2.18 | 1.62 | 2.05 | 1.293 | 0.753 | 45.82 | 11.2 |
| 6.1 | 1.12 | 1.16 | 1.20 | 2.27 | 1.62 | 1.95 | 1.309 | 0.744 | 46.01 | 11.0 |
| 6.2 | 1.04 | 1.21 | 1.31 | 2.32 | 1.63 | 1.87 | 1.315 | 0.737 | 46.33 | 10.9 |
| 6.3 | 0.95 | 1.23 | 1.44 | 2.31 | 1.64 | 1.81 | 1.318 | 0.729 | 46.55 | 10.8 |
| 6.4 | 0.84 | 1.24 | 1.56 | 2.25 | 1.62 | 1.81 | 1.316 | 0.719 | 46.64 | 10.7 |
| 6.5 | 0.78 | 1.25 | 1.66 | 2.12 | 1.57 | 1.83 | 1.312 | 0.701 | 46.19 | 10.5 |
| 6.6 | 0.81 | 1.31 | 1.72 | 1.98 | 1.52 | 1.85 | 1.318 | 0.676 | 45.23 | 10.0 |
| 6.7 | 0.90 | 1.39 | 1.78 | 1.90 | 1.49 | 1.88 | 1.336 | 0.657 | 44.64 | 9.6 |
| 6.8 | 0.96 | 1.45 | 1.83 | 1.90 | 1.51 | 1.89 | 1.356 | 0.651 | 44.86 | 9.5 |
| 6.9 | 0.97 | 1.49 | 1.89 | 1.91 | 1.53 | 1.88 | 1.368 | 0.649 | 45.39 | 9.6 |
| 7.0 | 0.95 | 1.49 | 2.01 | 1.89 | 1.54 | 1.91 | 1.378 | 0.646 | 45.82 | 9.7 |
| 7.1 | 0.93 | 1.50 | 2.11 | 1.85 | 1.50 | 2.01 | 1.390 | 0.644 | 46.35 | 9.7 |
| 7.2 | 0.93 | 1.55 | 2.15 | 1.81 | 1.45 | 2.16 | 1.399 | 0.645 | 47.04 | 9.8 |
| 7.3 | 0.92 | 1.65 | 2.13 | 1.74 | 1.40 | 2.28 | 1.408 | 0.643 | 47.56 | 9.8 |
| 7.4 | 0.94 | 1.80 | 2.09 | 1.67 | 1.42 | 2.37 | 1.421 | 0.640 | 48.03 | 9.8 |
| 7.5 | 0.99 | 1.92 | 2.07 | 1.60 | 1.53 | 2.45 | 1.441 | 0.645 | 49.04 | 9.9 |
| 7.6 | 1.07 | 1.96 | 2.04 | 1.55 | 1.70 | 2.56 | 1.460 | 0.664 | 51.15 | 10.2 |
| 7.7 | 1.15 | 1.89 | 1.95 | 1.56 | 1.83 | 2.70 | 1.464 | 0.694 | 54.14 | 10.7 |
| 7.8 | 1.19 | 1.79 | 1.78 | 1.60 | 1.88 | 2.77 | 1.450 | 0.718 | 56.80 | 11.0 |
| 7.9 | 1.19 | 1.72 | 1.63 | 1.64 | 1.86 | 2.74 | 1.429 | 0.728 | 58.29 | 11.1 |
| 8.0 | 1.16 | 1.70 | 1.55 | 1.63 | 1.83 | 2.69 | 1.412 | 0.727 | 58.92 | 11.0 |
| 8.1 | 1.13 | 1.71 | 1.50 | 1.59 | 1.80 | 2.68 | 1.402 | 0.722 | 59.25 | 10.9 |
| 8.2 | 1.15 | 1.74 | 1.43 | 1.53 | 1.80 | 2.68 | 1.397 | 0.717 | 59.57 | 10.7 |
| 8.3 | 1.20 | 1.77 | 1.33 | 1.47 | 1.82 | 2.68 | 1.394 | 0.714 | 60.09 | 10.7 |
| 8.4 | 1.27 | 1.78 | 1.21 | 1.45 | 1.85 | 2.63 | 1.389 | 0.712 | 60.65 | 10.7 |
| 8.5 | 1.34 | 1.80 | 1.12 | 1.45 | 1.87 | 2.53 | 1.384 | 0.705 | 60.73 | 10.6 |
| 8.6 | 1.40 | 1.83 | 1.11 | 1.46 | 1.92 | 2.40 | 1.387 | 0.694 | 60.48 | 10.4 |
| 8.7 | 1.47 | 1.85 | 1.16 | 1.48 | 2.00 | 2.32 | 1.402 | 0.690 | 60.80 | 10.4 |
| 8.8 | 1.54 | 1.83 | 1.21 | 1.54 | 2.10 | 2.32 | 1.419 | 0.700 | 62.41 | 10.6 |
| 8.9 | 1.59 | 1.75 | 1.20 | 1.65 | 2.19 | 2.37 | 1.428 | 0.724 | 65.35 | 11.2 |
| 9.0 | 1.56 | 1.64 | 1.12 | 1.79 | 2.24 | 2.39 | 1.418 | 0.754 | 68.82 | 11.7 |
| 9.1 | 1.45 | 1.52 | 1.02 | 1.89 | 2.23 | 2.34 | 1.389 | 0.775 | 71.44 | 12.0 |
| 9.2 | 1.29 | 1.43 | 0.98 | 1.88 | 2.18 | 2.22 | 1.353 | 0.774 | 72.18 | 11.9 |
| 9.3 | 1.19 | 1.37 | 1.00 | 1.77 | 2.11 | 2.13 | 1.325 | 0.755 | 71.21 | 11.4 |
| 9.4 | 1.19 | 1.34 | 1.03 | 1.64 | 2.04 | 2.07 | 1.312 | 0.731 | 69.61 | 10.8 |
| 9.5 | 1.25 | 1.34 | 1.04 | 1.55 | 1.97 | 2.03 | 1.307 | 0.707 | 68.09 | 10.2 |
| 9.6 | 1.31 | 1.35 | 1.07 | 1.51 | 1.90 | 1.96 | 1.309 | 0.684 | 66.54 | 9.8 |
| 9.7 | 1.38 | 1.38 | 1.14 | 1.48 | 1.84 | 1.89 | 1.317 | 0.661 | 64.96 | 9.3 |
| 9.8 | 1.45 | 1.42 | 1.22 | 1.46 | 1.78 | 1.87 | 1.331 | 0.640 | 63.56 | 8.9 |
| 9.9 | 1.54 | 1.49 | 1.28 | 1.46 | 1.71 | 1.86 | 1.351 | 0.620 | 62.24 | 8.7 |
| 10.0 | 1.64 | 1.62 | 1.37 | 1.48 | 1.67 | 1.84 | 1.381 | 0.603 | 61.13 | 8.5 |
| 10.1 | 1.73 | 1.76 | 1.49 | 1.54 | 1.69 | 1.84 | 1.419 | 0.595 | 60.95 | 8.6 |
| 10.2 | 1.81 | 1.89 | 1.63 | 1.61 | 1.75 | 1.89 | 1.461 | 0.599 | 61.96 | 9.0 |
| 10.5 | 2.02 | 2.31 | 1.92 | 1.92 | 2.13 | 2.43 | 1.594 | 0.676 | 71.99 | 11.3 |
| 11.0 | 2.05 | 2.06 | 1.37 | 2.80 | 3.67 | 3.29 | 1.667 | 0.975 | 108.66 | 17.4 |
| 11.5 | 0.66 | -0.06 | 0.04 | 3.44 | 3.90 | 3.41 | 1.379 | 1.299 | 151.38 | 25.0 |
| 12.0 | -0.35 | -0.81 | -0.65 | 2.91 | 2.49 | 2.53 | 1.027 | 1.287 | 156.53 | 29.0 |
| 12.5 | -0.49 | -0.50 | -0.61 | 2.04 | 1.80 | 1.78 | 0.841 | 1.113 | 140.99 | 27.4 |
| 13.0 | -0.45 | -0.32 | -0.35 | 1.40 | 1.43 | 1.30 | 0.726 | 0.948 | 124.87 | 25.1 |
| 13.5 | -0.11 | -0.11 | -0.10 | 1.11 | 1.23 | 1.23 | 0.739 | 0.807 | 110.38 | 19.6 |
| 14.0 | 0.11 | -0.03 | -0.08 | 1.05 | 1.17 | 1.12 | 0.747 | 0.745 | 105.76 | 17.2 |
| 14.5 | 0.16 | -0.01 | 0.00 | 1.09 | 1.04 | 1.04 | 0.745 | 0.709 | 104.23 | 16.1 |
| 15.0 | 0.16 | 0.06 | 0.00 | 0.97 | 0.91 | 0.90 | 0.708 | 0.654 | 99.42 | 15.4 |
| 15.5 | 0.20 | 0.15 | 0.14 | 0.94 | 0.88 | 0.81 | 0.727 | 0.604 | 94.89 | 13.2 |
| 16.0 | 0.19 | 0.21 | 0.20 | 0.90 | 0.79 | 0.78 | 0.724 | 0.570 | 92.38 | 12.2 |
| 16.5 | 0.20 | 0.26 | 0.25 | 0.81 | 0.82 | 0.80 | 0.736 | 0.551 | 92.21 | 11.3 |
| 17.0 | 0.24 | 0.22 | 0.20 | 0.78 | 0.80 | 0.75 | 0.717 | 0.541 | 93.28 | 11.5 |
| 17.5 | 0.20 | 0.19 | 0.21 | 0.74 | 0.75 | 0.70 | 0.693 | 0.527 | 93.54 | 11.8 |
| 18.0 | 0.21 | 0.20 | 0.22 | 0.65 | 0.64 | 0.63 | 0.665 | 0.482 | 87.89 | 11.5 |
| 18.5 | 0.22 | 0.23 | 0.23 | 0.59 | 0.58 | 0.57 | 0.653 | 0.443 | 83.01 | 10.8 |
| 19.0 | 0.24 | 0.27 | 0.28 | 0.53 | 0.55 | 0.52 | 0.656 | 0.407 | 78.29 | 9.8 |
| 19.5 | 0.28 | 0.27 | 0.30 | 0.47 | 0.52 | 0.50 | 0.652 | 0.382 | 75.41 | 9.3 |
| 20.0 | 0.30 | 0.27 | 0.30 | 0.44 | 0.46 | 0.45 | 0.643 | 0.351 | 71.09 | 8.9 |
| 20.5 | 0.32 | 0.29 | 0.32 | 0.40 | 0.41 | 0.40 | 0.640 | 0.316 | 65.67 | 8.2 |
| 21.0 | 0.33 | 0.31 | 0.35 | 0.35 | 0.36 | 0.36 | 0.638 | 0.282 | 59.94 | 7.6 |
| 21.5 | 0.36 | 0.34 | 0.38 | 0.29 | 0.31 | 0.33 | 0.644 | 0.240 | 52.22 | 6.7 |
| 22.0 | 0.41 | 0.37 | 0.40 | 0.26 | 0.28 | 0.32 | 0.663 | 0.213 | 47.46 | 5.7 |
| 22.5 | 0.46 | 0.41 | 0.41 | 0.24 | 0.24 | 0.29 | 0.679 | 0.191 | 43.59 | 4.9 |
| 23.0 | 0.49 | 0.44 | 0.42 | 0.23 | 0.22 | 0.25 | 0.692 | 0.172 | 40.00 | 4.3 |
| 23.5 | 0.51 | 0.47 | 0.44 | 0.24 | 0.21 | 0.22 | 0.704 | 0.157 | 37.44 | 3.9 |

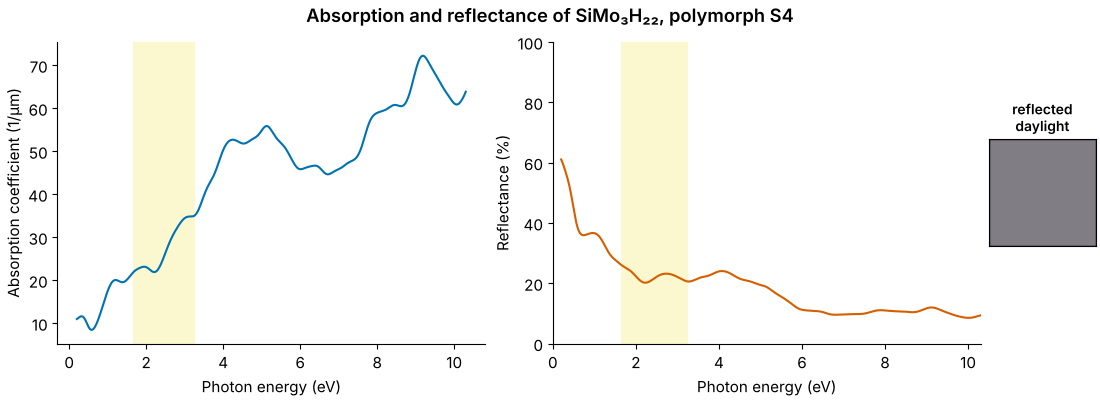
The absorption coefficient of the mean permittivity (left), and the reflectance face on as a mean over polarisations, smoothed by 0.05 eV (middle). Yellow marks the visible range. The square is the colour of reflected daylight.

Reflected daylight has the CIELAB coordinates L* 53, a* 3, b* -4, which is grey.

These are the most prominent peaks of the mean ε₂ between bands below 10 eV, after smoothing by 0.1 eV.

| Energy (eV) | ε₂ |
| --- | --- |
| 0.96 | 9.15 |
| 9.06 | 2.12 |

#### Energy loss and films

A fast electron loses energy in proportion to −Im(1/ε), which peaks at a plasmon, where ε₁ passes through zero. A peak at which ε₁ stays far from zero comes from transitions between bands, and the main plasmon can lie above the range shown. Local fields, which are left out, move such peaks.

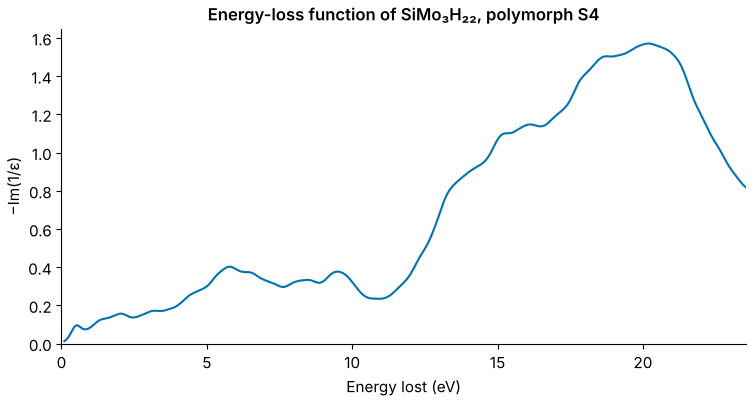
The loss function of the mean permittivity, as fast electrons would see it at small angles, smoothed by 0.1 eV.

| Peak (eV) | −Im(1/ε) | ε₁ there | ε₂ there |
| --- | --- | --- | --- |
| 5.78 | 0.40 | 0.90 | 2.06 |
| 20.20 | 1.57 | 0.30 | 0.43 |

A free-standing film of thickness d passes the share |(1 − r²) e^(iδ) / (1 − r² e^(2iδ))|² of the light, with r = (√ε − 1)/(√ε + 1) and δ = 2π √ε d/λ. The table gives it in %, for the mean permittivity.

| Wavelength (nm) | 5 nm | 20 nm | 50 nm |
| --- | --- | --- | --- |
| 193 | 75.2 | 37.9 | 10.3 |
| 248 | 69.7 | 30.2 | 6.7 |
| 355 | 70.1 | 32.1 | 11.1 |
| 405 | 73.0 | 35.6 | 13.7 |
| 486 | 75.4 | 38.9 | 17.1 |
| 589 | 80.7 | 47.3 | 22.8 |
| 656 | 79.7 | 45.7 | 21.3 |
| 1064 | 79.4 | 45.2 | 20.6 |
| 1550 | 83.9 | 52.7 | 26.6 |
| 2500 | 90.3 | 68.4 | 43.2 |

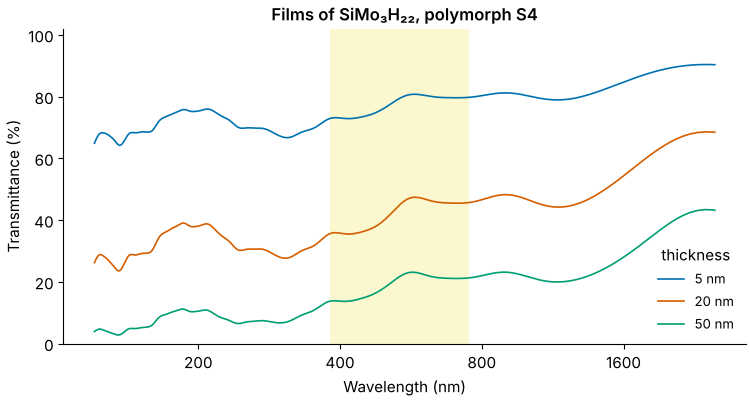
The transmittance of free-standing films of fine grains. Yellow marks the visible range.

#### Error bars

Each value was found again on each mesh alone. Its error bar is their standard deviation. The meshes are close to each other, and all have the same count along a₃, so that covers only part of the sampling's error, and not the smearing, the functional or the assumed damping.

|  | Value | 11×7×2 | 12×7×2 | 13×8×2 | ± |
| --- | --- | --- | --- | --- | --- |
| Plasma edge along x, where ε₁ first rises through zero (eV) | 0.67 | 0.63 | 0.69 | 0.69 | 0.03 |
| Plasma edge along y, where ε₁ first rises through zero (eV) | 0.50 | 0.50 | 0.50 | 0.49 | 0.00 |
| Plasma energy of the free electrons, as a root mean square (eV) | 1.37 | 1.36 | 1.41 | 1.35 | 0.03 |
| Greatest principal plasma energy (eV) | 1.82 | 1.72 | 1.88 | 1.87 | 0.09 |
| Reflectance at 193 nm (%) | 10.7 | 10.6 | 10.7 | 10.8 | 0.1 |
| Reflectance at 450 nm (%) | 23.2 | 23.3 | 23.2 | 23.2 | 0.1 |
| Reflectance at 589 nm (%) | 20.8 | 20.7 | 20.7 | 21.0 | 0.2 |
| Reflectance at 1550 nm (%) | 36.1 | 35.7 | 36.6 | 35.9 | 0.5 |

#### Limits

The filling is smeared by 0.2 eV, which lowers the plasma energy of a band not much wider than that. The error bars don't cover it.

Along an axis with only two k-points symmetry can cancel the velocity, so VASP's plasma energy along it is probably too low, and a value near zero isn't a result.

n, k, α, the loss function and the films use the plain mean of ε, which is rough wherever ε₁ has unlike signs along the axes.



Further known sources of error: the limited number of empty bands.

